# Simulated properties of Rb3Sb5Br28, polymorph S7

The nominal charges in Rb3Sb5Br28 are Rb +1, Sb +5 and Br -1. A structure search gave the polymorphs and their orderings their names. “The learned potential” is the interatomic potential of that search. Our DFT code, like VASP, is a plane-wave DFT code. These logs supplement a report on the compound, whose other calculations supply the inputs that aren't derived here.

S7, an ordered state, as relaxed in r²SCAN+rVV10 with no U, in fractional coordinates:
P1; a 8.910, b 12.928, c 12.942, α 100.7, β 108.2, γ 109.6
Rb 0.714 0.214 0.862
Rb 0.883 0.998 0.375
Rb 0.203 0.010 0.068
Sb 0.586 0.876 0.957
Sb 0.582 0.734 0.532
Sb 0.309 0.343 0.967
Sb 0.447 0.122 0.472
Sb 0.929 0.458 0.447
Br 0.439 0.674 0.799
Br 0.515 0.764 0.334
Br 0.117 0.139 0.807
Br 0.663 0.327 0.608
Br 0.245 0.203 0.357
Br 0.098 0.422 0.868
Br 0.909 0.841 0.589
Br 0.382 0.796 0.054
Br 0.743 0.080 0.113
Br 0.535 0.529 0.448
Br 0.498 0.535 0.125
Br 0.608 0.147 0.334
Br 0.657 0.042 0.583
Br 0.127 0.272 0.081
Br 0.967 0.616 0.744
Br 0.365 0.940 0.835
Br 0.976 0.373 0.274
Br 0.732 0.647 0.767
Br 0.145 0.664 0.488
Br 0.131 0.399 0.582
Br 0.291 0.098 0.608
Br 0.478 0.395 0.837
Br 0.231 0.915 0.334
Br 0.518 0.256 0.062
Br 0.814 0.818 0.083
Br 0.121 0.626 0.156
Br 0.789 0.955 0.857
Br 0.837 0.522 0.013
Rb has 9 to 12 Br at 3.44–4.25 Å; Sb has 3 or 6 Br at 2.51–2.62 Å; Br–Br contacts of 2.35–2.36 Å.
By those neighbours, the Rb polyhedra share corners, edges and faces with one another and form sheets; no two Sb share an anion. All the bonds between cations and anions together form isolated groups and sheets.

A calculation below may use another cell or other axes, or relax the structure again.

## Charges and bonding of Rb3Sb5Br28 in polymorph S7

It is one ordered structure, in space group P1.

Bader's analysis divides space at the surfaces across which the electron density has no gradient, so that each nucleus has a basin. The basins were found in the density of all electrons, rebuilt from the projector-augmented waves, with the weights of Yu and Trinkle in critic2. The smooth valence density was then added up in them, since a grid can't resolve the cusps at the nuclei.

The cell has 36 atoms, and these vectors in Å, which fix the axes x, y and z and all fractional coordinates: a₁ = (8.9099, 0.0127, -0.0214); a₂ = (-4.0612, 12.2883, 0.0523); a₃ = (-4.3138, -3.9923, 11.5145). The density is that of r²SCAN+rVV10 in VASP at 600 eV, on a 2×2×2 mesh of k-points, and is tabulated on a grid of 128×192×192 points.

```
       N       E                     dE             d eps       ncg     rms          rms(c)
DAV:   1    -0.566414075836E+03   -0.56641E+03   -0.10546E+01  4776   0.305E+01    0.639E+01
DAV:   2    -0.566355699472E+03    0.58376E-01   -0.13228E+00  5136   0.127E+01    0.400E+01
DAV:   3    -0.566324250580E+03    0.31449E-01   -0.51137E-01  5192   0.659E+00    0.899E+00
DAV:   4    -0.566318513818E+03    0.57368E-02   -0.15408E-01  5296   0.378E+00    0.333E+00
DAV:   5    -0.566320579592E+03   -0.20658E-02   -0.36809E-02  5848   0.827E-01    0.202E+00
DAV:   6    -0.566321111635E+03   -0.53204E-03   -0.82618E-03  5792   0.304E-01    0.226E+00
DAV:   7    -0.566320091074E+03    0.10206E-02   -0.64200E-03  5368   0.388E-01    0.237E+00
DAV:   8    -0.566320191971E+03   -0.10090E-03   -0.27522E-03  5408   0.211E-01    0.115E+00
DAV:   9    -0.566320233282E+03   -0.41311E-04   -0.94938E-04  5576   0.113E-01    0.540E-01
DAV:  10    -0.566320266192E+03   -0.32911E-04   -0.44259E-04  5064   0.654E-02    0.986E-02
DAV:  11    -0.566320271906E+03   -0.57133E-05   -0.15635E-04  3048   0.562E-02    0.188E-01
DAV:  12    -0.566320285008E+03   -0.13103E-04   -0.14311E-04  3504   0.645E-02    0.573E-02
DAV:  13    -0.566320287949E+03   -0.29403E-05   -0.51900E-05  2456   0.555E-02
   1 F= -.56632029E+03 E0= -.56632029E+03  d E =-.514608E-14
```

This is critic2's table, with the atoms in order of atomic number. Volumes are in bohr³, each of 0.14818 Å³. The last column has the valence electrons in each basin, and the columns cp, ncp and mult, which label the sites, aren't used. Nor are Pop and Lap, the sums of the whole density and its Laplacian, which the cusps spoil.

```
* Integrated atomic properties
# Integrable properties 1 to 4
# Id   cp   ncp   Name  Z   mult     Volume            Pop             Lap          electrons
  1    1    1      Br   35  --   2.32332984E+02  3.43419439E+01 -4.82410365E+00  7.33509082E+00
  2    2    2      Br   35  --   2.48687933E+02  3.51175522E+01 -2.47294319E+00  7.45924458E+00
  3    3    3      Br   35  --   2.49184142E+02  3.74178013E+01 -3.43324403E+00  7.43634116E+00
  4    4    4      Br   35  --   2.47864058E+02  4.00182222E+01 -1.27206466E+01  7.41864697E+00
  5    5    5      Br   35  --   2.65092535E+02  3.40216973E+01 -4.72519035E-01  7.45989347E+00
  6    6    6      Br   35  --   2.46262685E+02  3.43511712E+01  1.99062229E+00  7.42133679E+00
  7    7    7      Br   35  --   2.75485802E+02  3.49013158E+01  1.96753924E+00  7.47001454E+00
  8    8    8      Br   35  --   2.61654956E+02  3.47470821E+01  1.73722236E+01  7.41674078E+00
  9    9    9      Br   35  --   2.37766726E+02  3.42369355E+01  2.62174056E+01  7.45916695E+00
  10   10   10     Br   35  --   2.88474358E+02  3.41392552E+01  1.53503757E+01  7.44018785E+00
  11   11   11     Br   35  --   2.86001395E+02  3.78627152E+01 -1.74296295E+00  7.38793822E+00
  12   12   12     Br   35  --   2.59030830E+02  3.55997868E+01  2.68969121E+00  7.48847455E+00
  13   13   13     Br   35  --   2.68595382E+02  3.96557592E+01 -4.66478842E+00  7.48522279E+00
  14   14   14     Br   35  --   2.51993759E+02  3.43324397E+01  4.60377889E+01  7.47470685E+00
  15   15   15     Br   35  --   2.44179693E+02  3.46531402E+01 -1.91972117E+00  7.08858922E+00
  16   16   16     Br   35  --   2.73126849E+02  3.39672882E+01  7.32547334E+00  7.46121767E+00
  17   17   17     Br   35  --   2.59346075E+02  3.47564491E+01 -2.07046729E+00  7.43049027E+00
  18   18   18     Br   35  --   2.22152266E+02  3.35483621E+01  5.15334429E+00  6.99257119E+00
  19   19   19     Br   35  --   3.03526059E+02  3.44395930E+01  1.23609009E+00  7.46582078E+00
  20   20   20     Br   35  --   2.87402269E+02  3.46359753E+01  5.76388218E+00  7.43617814E+00
  21   21   21     Br   35  --   2.57228252E+02  3.42995149E+01 -2.54138794E+00  7.45178549E+00
  22   22   22     Br   35  --   2.30862422E+02  3.41841653E+01  5.36537970E+00  7.39146664E+00
  23   23   23     Br   35  --   2.68402598E+02  3.42066948E+01  2.35183406E+01  7.44668574E+00
  24   24   24     Br   35  --   2.51623942E+02  3.47387991E+01  1.93510246E+00  7.47615053E+00
  25   25   25     Br   35  --   2.75954061E+02  4.45002689E+01 -6.61359003E+00  7.47008222E+00
  26   26   26     Br   35  --   2.47791238E+02  3.38343669E+01  8.10476771E+00  7.04828963E+00
  27   27   27     Br   35  --   2.43071979E+02  3.39972834E+01  2.22132149E+00  7.46510892E+00
  28   28   28     Br   35  --   2.35352097E+02  3.41899898E+01 -6.17064049E+00  7.03316779E+00
  29   29   29     Rb   37  --   1.94721666E+02  3.46936370E+01  4.61797908E-01  8.13164837E+00
  30   30   30     Rb   37  --   2.11083317E+02  3.69454916E+01 -1.05759808E+01  8.12439768E+00
  31   31   31     Rb   37  --   2.09276009E+02  6.53765605E+01 -1.09360741E+02  8.12287513E+00
  32   32   32     Sb   51  --   1.03975228E+02  5.02695644E+01  4.79104128E-01  1.32048697E+01
  33   33   33     Sb   51  --   1.76644512E+02  4.80478433E+01  3.96277339E+00  1.36163099E+01
  34   34   34     Sb   51  --   1.02548330E+02  4.76044315E+01 -1.84504404E+00  1.31756053E+01
  35   35   35     Sb   51  --   1.03313903E+02  4.74013798E+01  4.15981164E+00  1.31927333E+01
  36   36   36     Sb   51  --   1.94090829E+02  6.38988825E+01 -9.88405437E+00  1.36209508E+01
------------------------------------------------------------------------------------------------
  Sum                            8.51410114E+03  1.38493336E+03  7.08233472E-12  2.98000001E+02
```

critic2 took 19.8 s, reading the grids included, with 16 threads (AMD EPYC).

The basins hold 298.000 of the cell's 298 valence electrons, and fill 1261.66 of its 1261.66 Å³. An atom's charge is the valence count that the calculation gives it, less the electrons N in its basin. Its radius is that of a sphere of the basin's volume.

| Site | Atoms | Fractional position | Valence | N | Charge (e) | Volume (Å³) | Radius (Å) |
| --- | --- | --- | --- | --- | --- | --- | --- |
| Rb1 | 1 | 0.286 0.138 0.786 | 9 | 8.132 | +0.868 | 28.85 | 1.90 |
| Rb2 | 1 | 0.117 0.625 0.002 | 9 | 8.124 | +0.876 | 31.28 | 1.95 |
| Rb3 | 1 | 0.797 0.932 0.990 | 9 | 8.123 | +0.877 | 31.01 | 1.95 |
| Sb1 | 1 | 0.414 0.043 0.124 | 15 | 13.205 | +1.795 | 15.41 | 1.54 |
| Sb2 | 1 | 0.418 0.468 0.266 | 15 | 13.616 | +1.384 | 26.18 | 1.84 |
| Sb3 | 1 | 0.691 0.033 0.657 | 15 | 13.176 | +1.824 | 15.20 | 1.54 |
| Sb4 | 1 | 0.553 0.528 0.878 | 15 | 13.193 | +1.807 | 15.31 | 1.54 |
| Sb5 | 1 | 0.071 0.553 0.542 | 15 | 13.621 | +1.379 | 28.76 | 1.90 |
| Br1 | 1 | 0.561 0.201 0.326 | 7 | 7.335 | -0.335 | 34.43 | 2.02 |
| Br2 | 1 | 0.485 0.666 0.236 | 7 | 7.459 | -0.459 | 36.85 | 2.06 |
| Br3 | 1 | 0.883 0.193 0.861 | 7 | 7.436 | -0.436 | 36.93 | 2.07 |
| Br4 | 1 | 0.337 0.392 0.673 | 7 | 7.419 | -0.419 | 36.73 | 2.06 |
| Br5 | 1 | 0.755 0.643 0.797 | 7 | 7.460 | -0.460 | 39.28 | 2.11 |
| Br6 | 1 | 0.902 0.132 0.578 | 7 | 7.421 | -0.421 | 36.49 | 2.06 |
| Br7 | 1 | 0.091 0.411 0.159 | 7 | 7.470 | -0.470 | 40.82 | 2.14 |
| Br8 | 1 | 0.618 0.946 0.204 | 7 | 7.417 | -0.417 | 38.77 | 2.10 |
| Br9 | 1 | 0.257 0.887 0.920 | 7 | 7.459 | -0.459 | 35.23 | 2.03 |
| Br10 | 1 | 0.465 0.552 0.471 | 7 | 7.440 | -0.440 | 42.75 | 2.17 |
| Br11 | 1 | 0.502 0.875 0.465 | 7 | 7.388 | -0.388 | 42.38 | 2.16 |
| Br12 | 1 | 0.392 0.666 0.853 | 7 | 7.489 | -0.489 | 38.38 | 2.09 |
| Br13 | 1 | 0.343 0.417 0.958 | 7 | 7.485 | -0.485 | 39.80 | 2.12 |
| Br14 | 1 | 0.873 0.919 0.728 | 7 | 7.475 | -0.475 | 37.34 | 2.07 |
| Br15 | 1 | 0.033 0.256 0.384 | 7 | 7.089 | -0.089 | 36.18 | 2.05 |
| Br16 | 1 | 0.635 0.165 0.060 | 7 | 7.461 | -0.461 | 40.47 | 2.13 |
| Br17 | 1 | 0.024 0.726 0.627 | 7 | 7.431 | -0.431 | 38.43 | 2.09 |
| Br18 | 1 | 0.268 0.233 0.353 | 7 | 6.993 | +0.007 | 32.92 | 1.99 |
| Br19 | 1 | 0.855 0.512 0.336 | 7 | 7.466 | -0.466 | 44.98 | 2.21 |
| Br20 | 1 | 0.869 0.418 0.601 | 7 | 7.436 | -0.436 | 42.59 | 2.17 |
| Br21 | 1 | 0.709 0.392 0.902 | 7 | 7.452 | -0.452 | 38.12 | 2.09 |
| Br22 | 1 | 0.522 0.163 0.605 | 7 | 7.391 | -0.391 | 34.21 | 2.01 |
| Br23 | 1 | 0.769 0.666 0.085 | 7 | 7.447 | -0.447 | 39.77 | 2.12 |
| Br24 | 1 | 0.482 0.938 0.744 | 7 | 7.476 | -0.476 | 37.29 | 2.07 |
| Br25 | 1 | 0.186 0.917 0.182 | 7 | 7.470 | -0.470 | 40.89 | 2.14 |
| Br26 | 1 | 0.879 0.844 0.374 | 7 | 7.048 | -0.048 | 36.72 | 2.06 |
| Br27 | 1 | 0.211 0.143 0.045 | 7 | 7.465 | -0.465 | 36.02 | 2.05 |
| Br28 | 1 | 0.163 0.987 0.478 | 7 | 7.033 | -0.033 | 34.88 | 2.03 |

For an error bar the charges were found again in r²SCAN with lighter settings: 500 eV, a 2×1×2 mesh, a grid of 108×160×160 points and no rVV10.

```
* Integrated atomic properties
# Integrable properties 1 to 4
# Id   cp   ncp   Name  Z   mult     Volume            Pop             Lap          electrons
  1    1    1      Br   35  --   2.32272160E+02  3.38576282E+01 -1.98022547E+00  7.33353082E+00
  2    2    2      Br   35  --   2.48503606E+02  3.38824730E+01  5.36760994E-01  7.45786549E+00
  3    3    3      Br   35  --   2.49274858E+02  3.39492472E+01 -4.60011903E+00  7.43967275E+00
  4    4    4      Br   35  --   2.47753524E+02  3.38694772E+01  2.27397153E+00  7.41645115E+00
  5    5    5      Br   35  --   2.65003866E+02  3.39147138E+01 -9.24657546E-01  7.45971846E+00
  6    6    6      Br   35  --   2.46222912E+02  3.40574612E+01  1.03334446E+00  7.42082828E+00
  7    7    7      Br   35  --   2.75464058E+02  3.42215585E+01  1.01549814E+00  7.46933778E+00
  8    8    8      Br   35  --   2.61533062E+02  3.38307038E+01  1.35536355E+00  7.41539385E+00
  9    9    9      Br   35  --   2.37699886E+02  3.43307516E+01  7.45603922E-01  7.45940470E+00
  10   10   10     Br   35  --   2.88440687E+02  3.47129388E+01 -7.27716729E+00  7.43892288E+00
  11   11   11     Br   35  --   2.86049051E+02  3.53582612E+01 -2.18854047E+01  7.38675249E+00
  12   12   12     Br   35  --   2.58975444E+02  3.39016359E+01  1.86077369E-01  7.48830601E+00
  13   13   13     Br   35  --   2.68520629E+02  3.47254454E+01  1.12007434E+00  7.48479485E+00
  14   14   14     Br   35  --   2.51971684E+02  3.39265190E+01  1.29692855E+01  7.47564156E+00
  15   15   15     Br   35  --   2.44221617E+02  3.35295472E+01  4.71581130E+00  7.08811609E+00
  16   16   16     Br   35  --   2.73082623E+02  3.38828943E+01 -1.22272958E+00  7.46021013E+00
  17   17   17     Br   35  --   2.59231320E+02  3.39762469E+01  4.09404177E+00  7.42895783E+00
  18   18   18     Br   35  --   2.22105350E+02  3.35029794E+01 -1.85243699E-01  6.99234011E+00
  19   19   19     Br   35  --   3.03571891E+02  3.39278264E+01  8.44438796E+00  7.46521918E+00
  20   20   20     Br   35  --   2.87401677E+02  3.53210689E+01  4.85000911E+00  7.43543719E+00
  21   21   21     Br   35  --   2.57113575E+02  3.38710802E+01 -1.13697995E+00  7.45121109E+00
  22   22   22     Br   35  --   2.30834221E+02  3.43443671E+01 -5.57845665E+00  7.39080688E+00
  23   23   23     Br   35  --   2.68267502E+02  3.38432942E+01  2.14298019E+00  7.44535188E+00
  24   24   24     Br   35  --   2.51647844E+02  6.90669229E+01 -1.92225455E+01  7.47657405E+00
  25   25   25     Br   35  --   2.75885263E+02  3.45246900E+01 -1.07707747E+01  7.46920994E+00
  26   26   26     Br   35  --   2.47789236E+02  5.04681722E+01  1.08741579E+01  7.04880790E+00
  27   27   27     Br   35  --   2.42988145E+02  3.51372585E+01 -1.11432639E+01  7.46517549E+00
  28   28   28     Br   35  --   2.35373973E+02  3.36880182E+01  1.35261899E+00  7.03344296E+00
  29   29   29     Rb   37  --   1.94836303E+02  4.45503783E+01  1.44122348E+01  8.12958322E+00
  30   30   30     Rb   37  --   2.11337802E+02  3.46491252E+01 -2.74090699E+00  8.12240601E+00
  31   31   31     Rb   37  --   2.09522958E+02  3.55632376E+01  3.96557948E+00  8.12087442E+00
  32   32   32     Sb   51  --   1.04150675E+02  5.14166788E+01 -3.02217822E-02  1.32099126E+01
  33   33   33     Sb   51  --   1.76731653E+02  4.79434684E+01  4.97155705E-01  1.36187989E+01
  34   34   34     Sb   51  --   1.02716330E+02  4.71743880E+01  4.60496423E+00  1.31806066E+01
  35   35   35     Sb   51  --   1.03466896E+02  4.68195078E+01  1.10263938E+00  1.31973790E+01
  36   36   36     Sb   51  --   1.94138855E+02  4.76104681E+01  6.40613619E+00  1.36229570E+01
------------------------------------------------------------------------------------------------
  Sum                            8.51410114E+03  1.36335043E+03 -3.10667048E-11  2.98000000E+02
```

critic2 took 9.1 s, reading the grids included, with 16 threads (Intel(R) Xeon(R) Processor).

Then they were found with those settings in the hybrid HSE06.

```
       N       E                     dE             d eps       ncg     rms          rms(c)
DAV:   1    -0.123172618595E+03   -0.12317E+03   -0.52982E+00  1960   0.126E+01    0.344E+00
DAV:   2    -0.123257020468E+03   -0.84402E-01   -0.62033E-01  2288   0.590E+00    0.930E+00
DAV:   3    -0.123261831474E+03   -0.48110E-02   -0.53034E-02  2072   0.114E+00    0.667E+00
DAV:   4    -0.123261447256E+03    0.38422E-03   -0.98910E-03  1336   0.556E-01    0.548E+00
DAV:   5    -0.123261438539E+03    0.87176E-05   -0.73956E-03  1408   0.423E-01    0.418E+00
DAV:   6    -0.123261507219E+03   -0.68680E-04   -0.17638E-03   872   0.465E-01    0.320E+00
DAV:   7    -0.123261525799E+03   -0.18580E-04   -0.98390E-04   800   0.403E-01    0.241E+00
DAV:   8    -0.123261568414E+03   -0.42615E-04   -0.75837E-04   736   0.519E-01    0.181E+00
DAV:   9    -0.123261699925E+03   -0.13151E-03   -0.14904E-03   768   0.436E-01    0.136E+00
DAV:  10    -0.123261789861E+03   -0.89936E-04   -0.69361E-04   736   0.527E-01    0.102E+00
DAV:  11    -0.123261872546E+03   -0.82685E-04   -0.75500E-04   736   0.395E-01    0.758E-01
DAV:  12    -0.123261940722E+03   -0.68176E-04   -0.56896E-04   736   0.488E-01    0.567E-01
DAV:  13    -0.123262001744E+03   -0.61022E-04   -0.53705E-04   736   0.349E-01    0.419E-01
DAV:  14    -0.123262049944E+03   -0.48200E-04   -0.41725E-04   736   0.412E-01
   1 F= -.12326205E+03 E0= -.12326205E+03  d E =-.108610E-14
```

```
* Integrated atomic properties
# Integrable properties 1 to 4
# Id   cp   ncp   Name  Z   mult     Volume            Pop             Lap          electrons
  1    1    1      Br   35  --   2.32799925E+02  3.38757143E+01 -1.34246684E+00  7.35101234E+00
  2    2    2      Br   35  --   2.48966089E+02  3.38976328E+01  2.91977490E-01  7.47288002E+00
  3    3    3      Br   35  --   2.49522186E+02  3.39616367E+01 -4.58936809E+00  7.45118688E+00
  4    4    4      Br   35  --   2.47612885E+02  3.38693039E+01  2.32881312E+00  7.41661526E+00
  5    5    5      Br   35  --   2.64747320E+02  3.39134220E+01 -1.01338141E+00  7.45898586E+00
  6    6    6      Br   35  --   2.46089174E+02  3.40594414E+01  1.14180199E+00  7.42189232E+00
  7    7    7      Br   35  --   2.75783131E+02  3.42330629E+01  1.02871960E+00  7.48126801E+00
  8    8    8      Br   35  --   2.61373769E+02  3.38310340E+01  1.32837928E+00  7.41554347E+00
  9    9    9      Br   35  --   2.37708882E+02  3.43361989E+01  1.38949090E+00  7.46452548E+00
  10   10   10     Br   35  --   2.89031277E+02  3.47219144E+01 -6.99080827E+00  7.44860899E+00
  11   11   11     Br   35  --   2.86110954E+02  3.53565310E+01 -2.12575543E+01  7.38452791E+00
  12   12   12     Br   35  --   2.58918990E+02  3.39044266E+01  2.13611360E-01  7.49154910E+00
  13   13   13     Br   35  --   2.68507000E+02  3.47271041E+01  1.07692190E+00  7.48689484E+00
  14   14   14     Br   35  --   2.51909930E+02  3.39301823E+01  1.22731005E+01  7.47860737E+00
  15   15   15     Br   35  --   2.44275723E+02  3.35324352E+01  4.79617082E+00  7.09096940E+00
  16   16   16     Br   35  --   2.72918763E+02  3.38822678E+01 -1.27838995E+00  7.45968103E+00
  17   17   17     Br   35  --   2.59813628E+02  3.39915816E+01  4.07304607E+00  7.44402228E+00
  18   18   18     Br   35  --   2.21835013E+02  3.34955395E+01 -8.47076808E-01  6.98497414E+00
  19   19   19     Br   35  --   3.04574512E+02  3.39402367E+01  8.69301296E+00  7.47823048E+00
  20   20   20     Br   35  --   2.88180261E+02  3.53325964E+01  4.72778445E+00  7.44712287E+00
  21   21   21     Br   35  --   2.56836181E+02  3.38706875E+01 -1.17642732E+00  7.45118976E+00
  22   22   22     Br   35  --   2.31300506E+02  3.43627391E+01 -5.23759613E+00  7.40806018E+00
  23   23   23     Br   35  --   2.68012225E+02  3.38424975E+01  2.08156828E+00  7.44514968E+00
  24   24   24     Br   35  --   2.51566319E+02  6.90694357E+01 -1.96923723E+01  7.47849353E+00
  25   25   25     Br   35  --   2.75717901E+02  3.45243449E+01 -1.06673721E+01  7.46873983E+00
  26   26   26     Br   35  --   2.48036210E+02  5.04781994E+01  1.05521008E+01  7.05784940E+00
  27   27   27     Br   35  --   2.42821395E+02  3.51384314E+01 -1.03009705E+01  7.46621729E+00
  28   28   28     Br   35  --   2.35042245E+02  3.36842783E+01  1.33806655E+00  7.02892878E+00
  29   29   29     Rb   37  --   1.95042366E+02  4.45507923E+01  1.40421955E+01  8.12931258E+00
  30   30   30     Rb   37  --   2.11736626E+02  3.46498907E+01 -2.75409487E+00  8.12357865E+00
  31   31   31     Rb   37  --   2.09984527E+02  3.55636088E+01  3.65057895E+00  8.12119024E+00
  32   32   32     Sb   51  --   1.03629221E+02  5.13883354E+01 -1.22056742E-01  1.31819747E+01
  33   33   33     Sb   51  --   1.75553238E+02  4.79113254E+01  5.52798411E-01  1.35874908E+01
  34   34   34     Sb   51  --   1.02248648E+02  4.71493507E+01  4.29597435E+00  1.31561350E+01
  35   35   35     Sb   51  --   1.02986867E+02  4.67928316E+01  1.33836837E+00  1.31715786E+01
  36   36   36     Sb   51  --   1.92907249E+02  4.75817978E+01  6.05545405E+00  1.35950125E+01
------------------------------------------------------------------------------------------------
  Sum                            8.51410114E+03  1.36335081E+03 -1.80335746E-11  2.98000000E+02
```

The error bar is the root of the sum of the squares of the two changes in each element's mean. It covers the settings and the choice between these two functionals, and not the choice of how to divide space.

| Element | First run (e) | Lighter settings (e) | HSE06 (e) | ± |
| --- | --- | --- | --- | --- |
| Rb | +0.874 | +0.876 | +0.875 | 0.002 |
| Sb | +1.638 | +1.634 | +1.662 | 0.028 |
| Br | -0.386 | -0.386 | -0.390 | 0.005 |

Hirshfeld's rule divides space otherwise. It shares the density at each point among the atoms in proportion to their free, neutral densities, and usually gives smaller charges. Here it was applied to the smooth valence density of the first run.

```
* Integrated atomic properties
# Integrable properties 1 to 4
# Id   cp   ncp   Name  Z   mult     Volume            Pop             Lap          electrons
  1    1    1      Br   35  --   2.16000404E+02  3.40731671E+01 -4.57489060E-01  7.07129396E+00
  2    2    2      Br   35  --   2.15580322E+02  3.47662686E+01 -6.26604431E-01  7.11509106E+00
  3    3    3      Br   35  --   2.17905246E+02  3.70884006E+01 -6.33178340E-01  7.11345163E+00
  4    4    4      Br   35  --   2.21781507E+02  3.97041166E+01 -5.80272092E-01  7.11131218E+00
  5    5    5      Br   35  --   2.30654180E+02  3.36677927E+01 -6.51696519E-01  7.11376975E+00
  6    6    6      Br   35  --   2.22903475E+02  3.40424935E+01 -5.32364366E-01  7.11981909E+00
  7    7    7      Br   35  --   2.39721854E+02  3.45540449E+01 -6.04114085E-01  7.12955535E+00
  8    8    8      Br   35  --   2.28001223E+02  3.44234393E+01 -5.84866117E-01  7.10029942E+00
  9    9    9      Br   35  --   2.04911076E+02  3.38685155E+01 -7.15842569E-01  7.09876767E+00
  10   10   10     Br   35  --   2.58534376E+02  3.38245653E+01 -5.07787305E-01  7.13157285E+00
  11   11   11     Br   35  --   2.59587548E+02  3.75925635E+01 -4.39634170E-01  7.12372794E+00
  12   12   12     Br   35  --   2.18809042E+02  3.52193732E+01 -7.46281370E-01  7.11618525E+00
  13   13   13     Br   35  --   2.26849275E+02  3.92854641E+01 -7.27920691E-01  7.12248955E+00
  14   14   14     Br   35  --   2.19816321E+02  3.39708501E+01 -6.72007832E-01  7.12124405E+00
  15   15   15     Br   35  --   2.33383907E+02  3.45778307E+01 -1.63617217E-01  7.01379828E+00
  16   16   16     Br   35  --   2.37260575E+02  3.36187308E+01 -6.47301943E-01  7.12017448E+00
  17   17   17     Br   35  --   2.31514686E+02  3.44352244E+01 -5.24281054E-01  7.11546799E+00
  18   18   18     Br   35  --   2.12998835E+02  3.35341724E+01 -1.01023412E-01  6.97929880E+00
  19   19   19     Br   35  --   2.63615784E+02  3.41036887E+01 -5.80430495E-01  7.13589404E+00
  20   20   20     Br   35  --   2.53257908E+02  3.43139095E+01 -5.17641336E-01  7.12024484E+00
  21   21   21     Br   35  --   2.23185000E+02  3.39461603E+01 -6.57054304E-01  7.10671860E+00
  22   22   22     Br   35  --   2.10985895E+02  3.38753500E+01 -5.49797841E-01  7.08882895E+00
  23   23   23     Br   35  --   2.31893803E+02  3.38614161E+01 -6.48847141E-01  7.10900494E+00
  24   24   24     Br   35  --   2.19035012E+02  3.43840082E+01 -6.69861842E-01  7.12974422E+00
  25   25   25     Br   35  --   2.35743894E+02  4.41433918E+01 -6.84385508E-01  7.12084769E+00
  26   26   26     Br   35  --   2.38961752E+02  3.38002729E+01 -8.02389954E-02  7.01460540E+00
  27   27   27     Br   35  --   2.11171589E+02  3.36393198E+01 -6.85124970E-01  7.11541595E+00
  28   28   28     Br   35  --   2.26570178E+02  3.41664530E+01 -1.08756112E-01  7.01116359E+00
  29   29   29     Rb   37  --   3.04240642E+02  3.54235214E+01  1.85143421E+00  8.84287618E+00
  30   30   30     Rb   37  --   3.63869705E+02  3.76425950E+01  1.75226998E+00  8.80528914E+00
  31   31   31     Rb   37  --   3.38838206E+02  6.60810633E+01  1.78035085E+00  8.81083252E+00
  32   32   32     Sb   51  --   1.81710123E+02  5.16363110E+01  2.13464865E+00  1.45429534E+01
  33   33   33     Sb   51  --   2.60352266E+02  4.90299116E+01  1.67236383E+00  1.45806560E+01
  34   34   34     Sb   51  --   1.82896818E+02  4.89975338E+01  2.17459404E+00  1.45391769E+01
  35   35   35     Sb   51  --   1.83617818E+02  4.87760803E+01  2.13313502E+00  1.45387829E+01
  36   36   36     Sb   51  --   2.87940897E+02  6.48653591E+01  1.59962454E+00  1.45696461E+01
------------------------------------------------------------------------------------------------
  Sum                            8.51410114E+03  1.38493336E+03  7.12897674E-09  2.98000001E+02
```

critic2 took 35.5 s, reading the grids included, with 16 threads (AMD EPYC).

| Element | Valence | Mean N | Hirshfeld charge (e) | Bader charge (e) |
| --- | --- | --- | --- | --- |
| Rb | 9 | 8.820 | +0.180 | +0.874 |
| Sb | 15 | 14.554 | +0.446 | +1.638 |
| Br | 7 | 7.099 | -0.099 | -0.386 |

The nominal charges are oxidation states that were assumed with the composition, and not calculated, so they need not be this structure's. Against them the mean Bader charges are Rb +0.87 for +1 (87%), Sb +1.64 for +5 (33%) and Br -0.39 for -1 (39%).

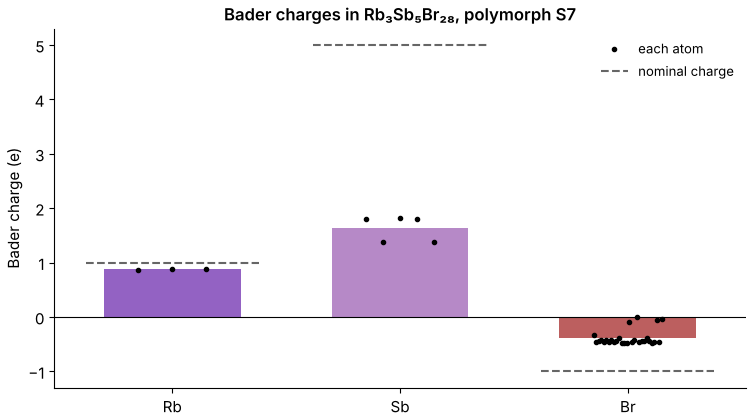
The Bader charge of each atom (dots) and each element's mean (bars), with the assumed nominal charges (dashed).

Neighbours are pairs with no third atom in the sphere that they span, and within 1.2 times either atom's nearest distance, with each distance scaled by the two covalent radii. A contact with under a fifth of the density of the densest one between the same elements is left out, as is one whose line dips twice. Along each pair's straight line the density of all electrons was interpolated, and its least value found. That lies close to the bond critical point of an unbent bond. It is low where closed shells touch, and higher where electrons are shared. Its place divides the distance into two radii.

| Pair | Distance (Å) | In the cell | Least density (e/Å³) | First radius (Å) | Second radius (Å) |
| --- | --- | --- | --- | --- | --- |
| Br26–Br28 | 2.349 | 1 | 0.681 | 1.17 | 1.17 |
| Br15–Br18 | 2.359 | 1 | 0.667 | 1.20 | 1.16 |
| Br1–Br18 | 2.889 | 1 | 0.224 | 1.50 | 1.39 |
| Sb2–Br10 | 2.513 | 1 | 0.548 | 1.18 | 1.33 |
| Sb5–Br20 | 2.518 | 1 | 0.542 | 1.18 | 1.33 |
| Sb3–Br11 | 2.522 | 1 | 0.553 | 1.19 | 1.34 |
| Sb5–Br17 | 2.522 | 1 | 0.537 | 1.19 | 1.34 |
| Sb3–Br6 | 2.548 | 1 | 0.528 | 1.20 | 1.35 |
| Sb2–Br7 | 2.550 | 1 | 0.511 | 1.20 | 1.35 |
| Sb5–Br19 | 2.550 | 1 | 0.509 | 1.20 | 1.35 |
| Sb1–Br8 | 2.562 | 1 | 0.518 | 1.20 | 1.36 |
| Sb4–Br4 | 2.562 | 1 | 0.518 | 1.20 | 1.36 |
| Sb4–Br21 | 2.569 | 1 | 0.510 | 1.21 | 1.36 |
| Sb2–Br2 | 2.573 | 1 | 0.492 | 1.21 | 1.36 |
| Sb4–Br23 | 2.582 | 1 | 0.499 | 1.21 | 1.37 |
| Sb3–Br14 | 2.583 | 1 | 0.494 | 1.21 | 1.37 |
| Sb4–Br5 | 2.584 | 1 | 0.496 | 1.21 | 1.37 |
| Sb1–Br16 | 2.589 | 1 | 0.491 | 1.22 | 1.37 |
| Sb1–Br27 | 2.592 | 1 | 0.490 | 1.22 | 1.37 |
| Sb3–Br24 | 2.592 | 1 | 0.489 | 1.22 | 1.37 |
| Sb1–Br25 | 2.596 | 1 | 0.484 | 1.22 | 1.38 |
| Sb1–Br9 | 2.597 | 1 | 0.484 | 1.22 | 1.38 |
| Sb1–Br1 | 2.604 | 1 | 0.479 | 1.22 | 1.38 |
| Sb4–Br12 | 2.611 | 1 | 0.472 | 1.23 | 1.38 |
| Sb4–Br13 | 2.614 | 1 | 0.469 | 1.23 | 1.39 |
| Sb3–Br3 | 2.623 | 1 | 0.463 | 1.23 | 1.39 |
| Sb3–Br22 | 2.623 | 1 | 0.461 | 1.23 | 1.39 |
| Rb2–Br2 | 3.443 | 1 | 0.069 | 1.65 | 1.79 |
| Rb3–Br24 | 3.498 | 1 | 0.063 | 1.64 | 1.85 |
| Rb2–Br5 | 3.528 | 1 | 0.060 | 1.66 | 1.87 |
| Rb2–Br21 | 3.538 | 1 | 0.058 | 1.66 | 1.88 |
| Rb1–Br6 | 3.544 | 1 | 0.057 | 1.67 | 1.88 |
| Rb2–Br12 | 3.561 | 1 | 0.054 | 1.67 | 1.89 |
| Rb3–Br27 | 3.575 | 1 | 0.053 | 1.68 | 1.89 |
| Rb1–Br24 | 3.594 | 1 | 0.051 | 1.69 | 1.90 |
| Rb1–Br14 | 3.604 | 1 | 0.051 | 1.69 | 1.91 |
| Rb3–Br25 | 3.614 | 1 | 0.050 | 1.70 | 1.92 |
| Rb1–Br27 | 3.619 | 1 | 0.049 | 1.70 | 1.92 |
| Rb1–Br22 | 3.622 | 1 | 0.049 | 1.70 | 1.92 |
| Rb3–Br8 | 3.628 | 1 | 0.049 | 1.71 | 1.92 |
| Rb3–Br14 | 3.651 | 1 | 0.047 | 1.72 | 1.94 |
| Rb1–Br13 | 3.665 | 1 | 0.045 | 1.72 | 1.94 |
| Rb3–Br12 | 3.699 | 1 | 0.042 | 1.74 | 1.96 |
| Rb1–Br28 | 3.700 | 1 | 0.041 | 1.74 | 1.96 |
| Rb1–Br16 | 3.705 | 1 | 0.042 | 1.74 | 1.96 |
| Rb2–Br9 | 3.708 | 1 | 0.041 | 1.74 | 1.97 |
| Rb2–Br7 | 3.724 | 1 | 0.040 | 1.75 | 1.97 |
| Rb1–Br21 | 3.729 | 1 | 0.039 | 1.75 | 1.98 |
| Rb2–Br23 | 3.757 | 1 | 0.038 | 1.77 | 1.99 |
| Rb2–Br25 | 3.797 | 1 | 0.035 | 1.78 | 2.01 |
| Rb1–Br4 | 3.801 | 1 | 0.035 | 1.79 | 2.01 |
| Rb3–Br16 | 3.815 | 1 | 0.034 | 1.79 | 2.02 |
| Rb3–Br23 | 3.822 | 1 | 0.033 | 1.80 | 2.03 |
| Rb2–Br13 | 3.887 | 1 | 0.029 | 1.83 | 2.06 |
| Rb1–Br9 | 3.929 | 1 | 0.026 | 1.85 | 2.08 |
| Rb3–Br5 | 3.930 | 1 | 0.027 | 1.85 | 2.08 |
| Rb3–Br3 | 4.012 | 1 | 0.024 | 1.89 | 2.13 |
| Rb1–Br3 | 4.252 | 1 | 0.016 | 2.00 | 2.25 |

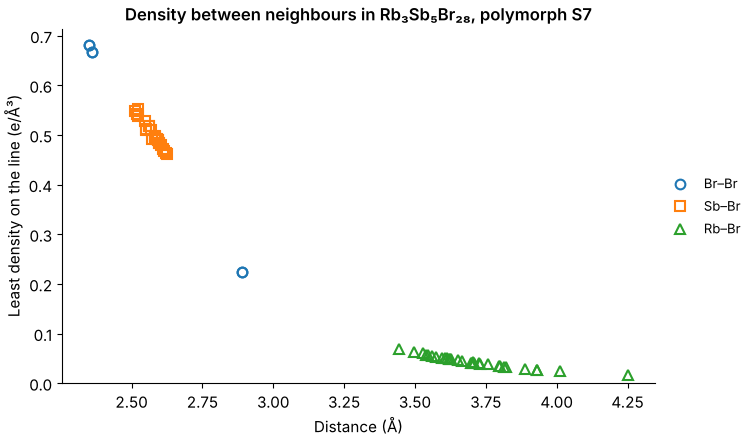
The least electron density on the straight line between each pair of neighbours, against their distance.

This is the density in e/Å³ along the densest contact of each pair of elements, against the share of the way from the first atom to the second.

| Share | Br–Br, 2.35 Å | Sb–Br, 2.52 Å | Rb–Br, 3.44 Å |
| --- | --- | --- | --- |
| 0.15 | 27.5 | 26.4 | 4.35 |
| 0.20 | 6.88 | 12.2 | 2.1 |
| 0.25 | 2.43 | 4.56 | 1.11 |
| 0.30 | 1.4 | 1.83 | 0.53 |
| 0.35 | 1.04 | 0.936 | 0.243 |
| 0.40 | 0.839 | 0.637 | 0.118 |
| 0.45 | 0.723 | 0.559 | 0.0734 |
| 0.50 | 0.681 | 0.563 | 0.0727 |
| 0.55 | 0.713 | 0.631 | 0.105 |
| 0.60 | 0.82 | 0.766 | 0.179 |
| 0.65 | 1.01 | 0.976 | 0.319 |
| 0.70 | 1.38 | 1.29 | 0.569 |
| 0.75 | 2.4 | 1.98 | 0.98 |
| 0.80 | 6.87 | 4.86 | 1.67 |
| 0.85 | 27.5 | 20.1 | 4.45 |

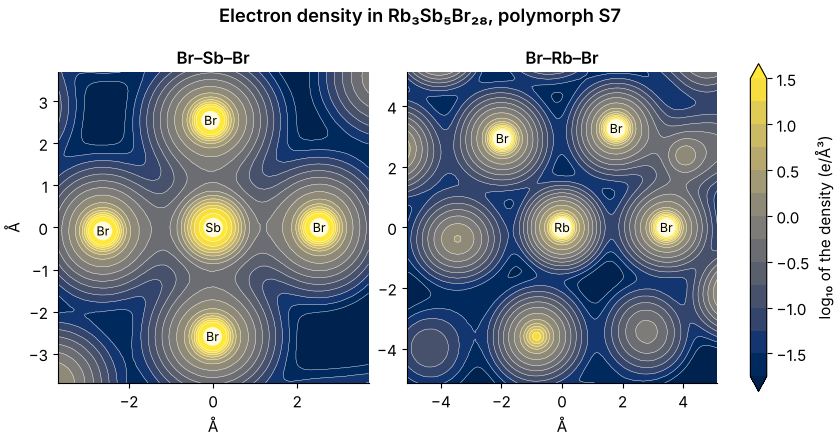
The density of all electrons in planes through Br–Sb–Br and Br–Rb–Br, with contours a quarter of a decade apart. Atoms within 0.35 Å of a plane are labelled.

The electron localisation function, ELF, is near 1 where electrons pair, 0.5 in a uniform gas, and near 0 between closed shells. It was found from the smooth valence orbitals on a grid of 54×80×80 points, so it is only qualitative near a nucleus, and means nothing inside the cores. These are its values along the same lines.

| Share | Br–Br | Sb–Br | Rb–Br |
| --- | --- | --- | --- |
| 0.25 | 0.64 | 0.19 | 0.89 |
| 0.30 | 0.70 | 0.32 | 0.81 |
| 0.35 | 0.72 | 0.40 | 0.57 |
| 0.40 | 0.72 | 0.42 | 0.16 |
| 0.45 | 0.70 | 0.51 | 0.04 |
| 0.50 | 0.68 | 0.64 | 0.06 |
| 0.55 | 0.68 | 0.73 | 0.31 |
| 0.60 | 0.70 | 0.78 | 0.70 |
| 0.65 | 0.70 | 0.79 | 0.84 |
| 0.70 | 0.67 | 0.77 | 0.89 |
| 0.75 | 0.62 | 0.73 | 0.90 |

| Pair | Mean ELF where the density is least |
| --- | --- |
| Br–Br | 0.52 |
| Sb–Br | 0.54 |
| Rb–Br | 0.02 |

Its maxima above 0.6 that lie over 0.45 Å from every nucleus mark bonding pairs, lone pairs, or the closed outer shell of an anion or a cation. One this close to a heavy atom can lie inside its core. In a void with almost no density the function is unreliable. Those over 0.5 Å beyond the nearest atom's covalent radius aren't listed. This is the highest beside each site.

| Nearest site | ELF | Fractional position | Distance (Å) | Next nearest | Its distance (Å) |
| --- | --- | --- | --- | --- | --- |
| Br18 | 0.94 | 0.333 0.250 0.425 | 0.86 | Br15 | 2.58 |
| Br28 | 0.93 | 0.204 0.962 0.438 | 0.81 | Br26 | 2.56 |
| Br26 | 0.93 | 0.833 0.850 0.425 | 0.88 | Br28 | 2.68 |
| Br15 | 0.93 | 0.963 0.188 0.362 | 0.84 | Br18 | 2.64 |
| Br1 | 0.92 | 0.574 0.162 0.375 | 0.87 | Sb1 | 2.93 |
| Br8 | 0.92 | 0.667 0.988 0.275 | 0.85 | Sb1 | 2.82 |
| Br22 | 0.92 | 0.537 0.175 0.550 | 0.81 | Sb3 | 2.90 |
| Br23 | 0.92 | 0.722 0.638 0.125 | 0.84 | Sb4 | 2.87 |
| Br4 | 0.92 | 0.407 0.400 0.638 | 0.89 | Sb4 | 2.85 |
| Br6 | 0.92 | 0.889 0.075 0.525 | 0.85 | Sb3 | 2.85 |
| Br11 | 0.92 | 0.574 0.875 0.438 | 0.83 | Sb3 | 2.81 |
| Br24 | 0.92 | 0.407 0.875 0.688 | 0.87 | Sb3 | 2.91 |
| Br5 | 0.92 | 0.704 0.612 0.725 | 0.83 | Sb4 | 2.92 |
| Br25 | 0.92 | 0.222 0.950 0.250 | 0.81 | Sb1 | 2.88 |
| Br16 | 0.92 | 0.685 0.225 0.112 | 0.81 | Sb1 | 2.87 |
| Br21 | 0.92 | 0.704 0.375 0.838 | 0.81 | Sb4 | 2.79 |
| Br10 | 0.92 | 0.481 0.500 0.500 | 0.85 | Sb2 | 2.81 |
| Br14 | 0.92 | 0.815 0.850 0.675 | 0.88 | Sb3 | 2.92 |
| Br27 | 0.91 | 0.241 0.200 0.100 | 0.83 | Sb1 | 2.92 |
| Br13 | 0.91 | 0.259 0.438 0.938 | 0.84 | Sb4 | 2.93 |
| Br19 | 0.91 | 0.852 0.450 0.300 | 0.83 | Sb5 | 2.85 |
| Br12 | 0.91 | 0.481 0.725 0.875 | 0.83 | Sb4 | 2.81 |
| Br3 | 0.91 | 0.963 0.238 0.850 | 0.84 | Sb3 | 2.93 |
| Br20 | 0.91 | 0.889 0.362 0.588 | 0.80 | Sb5 | 2.78 |
| Br17 | 0.91 | 0.074 0.775 0.600 | 0.86 | Sb5 | 2.82 |
| Br2 | 0.91 | 0.463 0.700 0.288 | 0.84 | Br11 | 2.75 |
| Br9 | 0.91 | 0.241 0.925 0.875 | 0.84 | Sb1 | 2.91 |
| Br7 | 0.91 | 0.056 0.338 0.138 | 0.86 | Sb2 | 2.83 |
| Rb2 | 0.90 | 0.204 0.675 0.025 | 0.75 | Br2 | 3.07 |
| Rb3 | 0.90 | 0.852 0.912 0.962 | 0.77 | Br14 | 3.11 |
| Rb1 | 0.90 | 0.241 0.075 0.750 | 0.75 | Br14 | 3.15 |
| Sb2 | 0.85 | 0.481 0.388 0.212 | 1.50 | Br19 | 2.89 |
| Sb5 | 0.85 | 0.259 0.588 0.588 | 1.46 | Br10 | 2.83 |

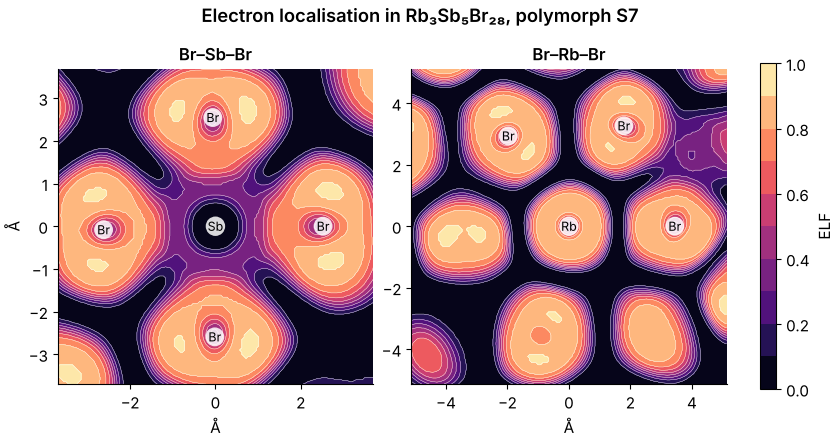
The electron localisation function of the valence electrons in planes through Br–Sb–Br and Br–Rb–Br. Atoms within 0.35 Å of a plane are labelled, and values inside their cores mean nothing. Any specks or ragged edges where the density is low are numerical noise.

VASP averages an electron's electrostatic energy in the smooth density over a small sphere round each nucleus. Between atoms of one element, a lower energy tends to bind the core electrons more tightly. It isn't a core level, which also feels exchange and correlation, and the true shape of the atom's own shells inside its sphere. So calculated core levels can split by more or less. These are VASP's values in eV, with the atoms in order of atomic number.

```
 average (electrostatic) potential at core
       1 -69.8546       2 -69.5509       3 -69.3920       4 -69.5744       5 -69.5426
       6 -69.3237       7 -69.4817       8 -69.6152       9 -69.6759      10 -69.3587
      11 -69.1733      12 -69.7375      13 -69.5974      14 -69.4037      15 -70.0163
      16 -69.5025      17 -69.3908      18 -70.4098      19 -69.4421      20 -69.4041
      21 -69.6476      22 -69.5896      23 -69.6113      24 -69.4177      25 -69.5199
      26 -69.8074      27 -69.6836      28 -69.9168      29 -59.8747      30 -60.1008
      31 -60.0503      32 -93.5136      33 -92.5838      34 -93.3207      35 -93.5488
      36 -92.5143
```

| Site | Energy at the core (eV) | Below the element's mean (eV) | Madelung potential of the Bader charges (V) | Of the nominal charges (V) |
| --- | --- | --- | --- | --- |
| Rb1 | -59.875 | -0.13 | -5.10 | -8.65 |
| Rb2 | -60.101 | +0.09 | -5.21 | -5.64 |
| Rb3 | -60.050 | +0.04 | -4.83 | -7.58 |
| Sb1 | -93.514 | +0.42 | -11.70 | -33.20 |
| Sb2 | -92.584 | -0.51 | -9.42 | -27.73 |
| Sb3 | -93.321 | +0.22 | -12.57 | -34.97 |
| Sb4 | -93.549 | +0.45 | -11.78 | -29.39 |
| Sb5 | -92.514 | -0.58 | -9.55 | -27.30 |
| Br1 | -69.855 | +0.26 | +3.26 | +8.33 |
| Br2 | -69.551 | -0.04 | +3.33 | +10.31 |
| Br3 | -69.392 | -0.20 | +3.75 | +8.89 |
| Br4 | -69.574 | -0.02 | +4.35 | +11.83 |
| Br5 | -69.543 | -0.05 | +4.46 | +12.27 |
| Br6 | -69.324 | -0.27 | +3.71 | +5.93 |
| Br7 | -69.482 | -0.11 | +3.48 | +11.67 |
| Br8 | -69.615 | +0.02 | +3.94 | +6.53 |
| Br9 | -69.676 | +0.08 | +4.55 | +10.18 |
| Br10 | -69.359 | -0.24 | +3.49 | +14.31 |
| Br11 | -69.173 | -0.42 | +3.07 | +7.44 |
| Br12 | -69.737 | +0.14 | +5.55 | +15.06 |
| Br13 | -69.597 | 0.00 | +5.35 | +14.93 |
| Br14 | -69.404 | -0.19 | +4.36 | +9.10 |
| Br15 | -70.016 | +0.42 | -0.48 | +0.02 |
| Br16 | -69.502 | -0.09 | +4.64 | +10.25 |
| Br17 | -69.391 | -0.20 | +2.51 | +10.26 |
| Br18 | -70.410 | +0.82 | -0.72 | +0.60 |
| Br19 | -69.442 | -0.15 | +3.82 | +15.14 |
| Br20 | -69.404 | -0.19 | +3.03 | +11.65 |
| Br21 | -69.648 | +0.05 | +4.47 | +11.42 |
| Br22 | -69.590 | 0.00 | +3.29 | +4.94 |
| Br23 | -69.611 | +0.02 | +4.46 | +10.74 |
| Br24 | -69.418 | -0.18 | +4.90 | +10.25 |
| Br25 | -69.520 | -0.07 | +4.67 | +7.28 |
| Br26 | -69.807 | +0.21 | -1.91 | -4.12 |
| Br27 | -69.684 | +0.09 | +5.42 | +12.07 |
| Br28 | -69.917 | +0.32 | -1.21 | -4.98 |

The Madelung potentials are Ewald sums over point charges at the other nuclei. A higher one binds electrons more tightly, but it leaves out the atom's own charge and the shapes of its neighbours, so it need not follow small shifts. Their energy, E = ½ Σ qV, is -2.06 eV per atom with the Bader charges and -14.27 with the nominal ones.

## Thermal expansion and heat capacity of polymorph S7

The phonons here are calculated in the learned interatomic potential that was used for the structure search.

A harmonic crystal doesn't expand. A real one does because its frequencies change with strain, so that straining it can lower the phonons' free energy at the cost of some elastic energy. Two routes are taken. The first expands to first order about the static structure, which gives every direction. The second finds the least of the free energy over several volumes, which also gives the bulk modulus against temperature, but it keeps the static shape of the cell at each volume. Neither includes the change of frequency that the phonons' own amplitudes bring.

### Polymorph S7

The structure (P1, 36 atoms) was taken from DFT and relaxed again in the learned potential, since phonons need a structure at rest in the forces that are used. Its volume went from 35.046 to 34.502 Å³ per atom, a change of −1.6%, and the furthest that an atom moved within the cell was 0.207 Å. The conventional cell is then a = 8.899, b = 12.883 and c = 12.823 Å, with α = 100.9°, β = 108.5° and γ = 109.4°.

The force constants come from moving each of the 36 atoms of the primitive cell by ±0.02 Å along three axes, in a supercell of 1152 atoms whose shortest repeat is 36.4 Å. On a mesh of 10×6×6 wave vectors, which avoids Γ, the frequencies reach 9.17 THz and average 3.18 THz. The lowest is 0.08 THz, so none is imaginary.

The mesh's modes are spread as follows, per atom of the crystal. Each mode is divided among the elements by their shares of its kinetic energy.

| Frequency (THz) | All | Br | Rb | Sb |
| --- | --- | --- | --- | --- |
| 0.00 to 0.31 | 0.0096 | 0.0069 | 0.0008 | 0.0019 |
| 0.31 to 0.61 | 0.1349 | 0.0990 | 0.0131 | 0.0228 |
| 0.61 to 0.92 | 0.2269 | 0.1744 | 0.0214 | 0.0310 |
| 0.92 to 1.22 | 0.2929 | 0.2307 | 0.0308 | 0.0314 |
| 1.22 to 1.53 | 0.2475 | 0.1900 | 0.0333 | 0.0243 |
| 1.53 to 1.83 | 0.1994 | 0.1285 | 0.0574 | 0.0134 |
| 1.83 to 2.14 | 0.1579 | 0.0954 | 0.0574 | 0.0051 |
| 2.14 to 2.45 | 0.1992 | 0.1775 | 0.0174 | 0.0044 |
| 2.45 to 2.75 | 0.2241 | 0.2047 | 0.0106 | 0.0087 |
| 2.75 to 3.06 | 0.0032 | 0.0029 | 0.0001 | 0.0002 |
| 3.06 to 3.36 | 0.2765 | 0.2582 | 0.0038 | 0.0146 |
| 3.36 to 3.67 | 0.1534 | 0.1269 | 0.0024 | 0.0241 |
| 3.67 to 3.97 | 0.1523 | 0.1228 | 0.0011 | 0.0284 |
| 4.89 to 5.20 | 0.0710 | 0.0702 | 0.0000 | 0.0008 |
| 5.20 to 5.50 | 0.0957 | 0.0949 | 0.0001 | 0.0007 |
| 5.81 to 6.11 | 0.0833 | 0.0826 | 0.0000 | 0.0007 |
| 6.42 to 6.72 | 0.0253 | 0.0152 | 0.0000 | 0.0101 |
| 6.72 to 7.03 | 0.0565 | 0.0302 | 0.0000 | 0.0262 |
| 7.03 to 7.34 | 0.1307 | 0.0659 | 0.0001 | 0.0647 |
| 7.34 to 7.64 | 0.1193 | 0.0597 | 0.0001 | 0.0595 |
| 7.64 to 7.95 | 0.0849 | 0.0416 | 0.0001 | 0.0432 |
| 8.86 to 9.17 | 0.0556 | 0.0552 | 0.0000 | 0.0004 |

#### Heat capacity and entropy

With x = hν/kT, a mode adds k·x²eˣ/(eˣ − 1)² to the heat capacity, k[x/(eˣ − 1) − ln(1 − e⁻ˣ)] to the entropy, and hν/2 + kT ln(1 − e⁻ˣ) to the free energy. These are averaged over the mesh, and given per atom. The mean square frequency is 15.41 THz², which corresponds to a Debye temperature of (h/k)·√(5⟨ν²⟩/3) = 243 K.

| T (K) | Free energy (meV) | Energy (meV) | Entropy (k) | Cv (k) | Cv (J/(g K)) |
| --- | --- | --- | --- | --- | --- |
| 0 | 19.70 | 19.70 | 0.0000 | 0.0000 | 0.0000 |
| 30 | 18.94 | 21.00 | 0.7965 | 1.1337 | 0.1094 |
| 40 | 18.09 | 22.12 | 1.1681 | 1.4521 | 0.1401 |
| 50 | 16.93 | 23.48 | 1.5200 | 1.7009 | 0.1641 |
| 75 | 12.79 | 27.65 | 2.2983 | 2.1308 | 0.2056 |
| 100 | 7.12 | 32.54 | 2.9505 | 2.3955 | 0.2311 |
| 125 | 0.15 | 37.90 | 3.5045 | 2.5638 | 0.2473 |
| 150 | −7.93 | 43.55 | 3.9823 | 2.6742 | 0.2580 |
| 200 | −26.85 | 55.38 | 4.7713 | 2.8016 | 0.2703 |
| 250 | −48.82 | 67.61 | 5.4043 | 2.8678 | 0.2767 |
| 300 | −73.27 | 80.05 | 5.9308 | 2.9061 | 0.2804 |
| 350 | −99.82 | 92.63 | 6.3807 | 2.9300 | 0.2827 |
| 400 | −128.17 | 105.29 | 6.7731 | 2.9459 | 0.2842 |
| 450 | −158.12 | 118.01 | 7.1207 | 2.9569 | 0.2853 |
| 500 | −189.48 | 130.77 | 7.4327 | 2.9649 | 0.2860 |
| 600 | −255.94 | 156.36 | 7.9743 | 2.9754 | 0.2871 |
| 700 | −326.68 | 182.03 | 8.4334 | 2.9818 | 0.2877 |
| 800 | −401.11 | 207.75 | 8.8319 | 2.9859 | 0.2881 |
| 900 | −478.76 | 233.49 | 9.1837 | 2.9888 | 0.2884 |
| 1000 | −559.28 | 259.26 | 9.4988 | 2.9909 | 0.2885 |

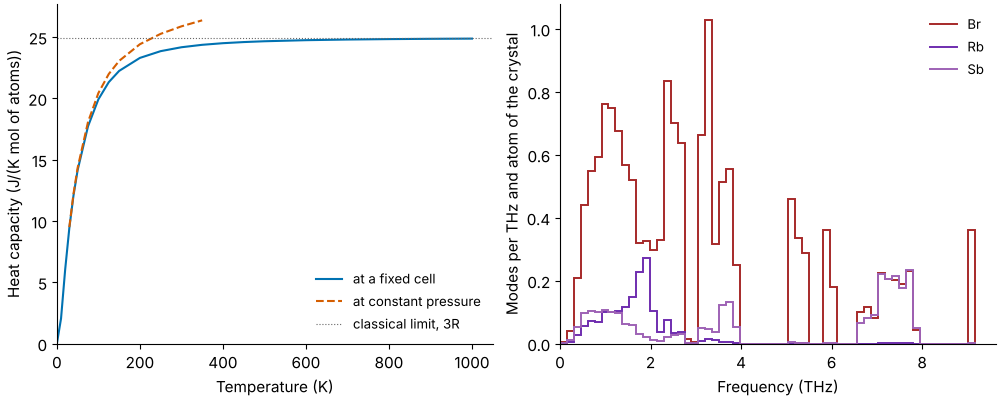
The lattice's heat capacity in S7 (left), and the density of the phonons from which it comes, divided among the elements by their shares of each mode's kinetic energy (right). The curve at constant pressure ends before the strain from warming passes 1.7% in the mean or 3% in one direction.

#### Stiffness

The cell was strained by ±0.6% in each of the six Voigt directions, with shears as engineering strains, and its atoms were relaxed each time. x, y and z are the Cartesian axes in which the conventional cell's unit vectors are a = (−1.000, 0.000, 0.000), b = (0.332, 0.309, −0.891), c = (0.318, −0.948, 0.000). Stresses are in GPa, and positive in tension.

| Strain | xx | yy | zz | yz | xz | xy | Energy (meV/atom) | Largest shift (Å) |
| --- | --- | --- | --- | --- | --- | --- | --- | --- |
| +xx | 0.096 | 0.052 | 0.048 | 0.006 | 0.007 | 0.001 | 0.063 | 0.019 |
| −xx | −0.103 | −0.056 | −0.051 | −0.006 | −0.006 | 0.000 | 0.066 | 0.020 |
| +yy | 0.053 | 0.103 | 0.033 | −0.001 | 0.001 | 0.001 | 0.068 | 0.021 |
| −yy | −0.056 | −0.112 | −0.035 | 0.003 | −0.001 | −0.001 | 0.071 | 0.022 |
| +zz | 0.048 | 0.033 | 0.091 | 0.002 | 0.001 | 0.001 | 0.060 | 0.028 |
| −zz | −0.052 | −0.035 | −0.099 | −0.002 | −0.001 | −0.001 | 0.063 | 0.029 |
| +yz | 0.005 | −0.002 | 0.001 | 0.022 | −0.002 | 0.000 | 0.015 | 0.024 |
| −yz | −0.006 | 0.002 | −0.002 | −0.021 | 0.003 | 0.001 | 0.014 | 0.025 |
| +xz | 0.006 | 0.001 | 0.000 | −0.002 | 0.033 | 0.000 | 0.023 | 0.015 |
| −xz | −0.009 | −0.002 | −0.002 | 0.003 | −0.032 | 0.000 | 0.021 | 0.017 |
| +xy | 0.000 | 0.001 | 0.000 | 0.000 | 0.000 | 0.032 | 0.022 | 0.019 |
| −xy | −0.002 | −0.002 | −0.001 | 0.000 | 0.000 | −0.032 | 0.020 | 0.020 |

Each column of the stiffness is the difference between two such stresses over 0.012. So C₁₁ = (0.096 − (−0.103))/0.012 = 16.6 GPa. Making the matrix symmetric and giving it the relaxed structure's symmetry changes no entry by more than 0.1 GPa.

| C (GPa) | xx | yy | zz | yz | xz | xy |
| --- | --- | --- | --- | --- | --- | --- |
| xx | 16.6 | 9.0 | 8.3 | 1.0 | 1.2 | 0.1 |
| yy | 9.0 | 17.9 | 5.7 | −0.4 | 0.2 | 0.2 |
| zz | 8.3 | 5.7 | 15.8 | 0.3 | 0.2 | 0.1 |
| yz | 1.0 | −0.4 | 0.3 | 3.6 | −0.5 | 0.0 |
| xz | 1.2 | 0.2 | 0.2 | −0.5 | 5.4 | 0.0 |
| xy | 0.1 | 0.2 | 0.1 | 0.0 | 0.0 | 5.3 |

Its least eigenvalue is 3.2 GPa, so it resists every strain. Its inverse is the compliance S, and one over the sum of S's upper left nine entries is the static bulk modulus under even pressure, 10.5 GPa.

#### Grüneisen parameters

The force constants were calculated again in each of the twelve strained cells. A mode with eigenvector e and angular frequency ω then has γᵢ = −⟨e|∂D/∂εᵢ|e⟩/(2ω²) = −∂ln ω/∂εᵢ, where D is the dynamical matrix, and its volume parameter is the mean of γ along x, y and z. The optical modes at Γ are these. Modes within 0.005 THz share their mean. No separate long-range electric term is added to the phonons, so the splitting of longitudinal from transverse optical modes is missing at Γ and rough near it.

| Mode | THz | Mostly | γ xx | γ yy | γ zz | γ volume |
| --- | --- | --- | --- | --- | --- | --- |
| 4 | 0.50 | Br 85% | 3.62 | 2.98 | 3.88 | 3.49 |
| 5 | 0.55 | Br 79% | 1.30 | 1.52 | 6.84 | 3.22 |
| 6 | 0.56 | Br 75% | 5.57 | 2.48 | 1.40 | 3.15 |
| 7 | 0.65 | Br 73% | 6.78 | 2.37 | 1.37 | 3.50 |
| 8 | 0.72 | Br 76% | 3.66 | 2.15 | 2.37 | 2.73 |
| 9 | 0.74 | Br 75% | 4.19 | 1.55 | 1.14 | 2.29 |
| 10 | 0.76 | Br 80% | 3.31 | 2.77 | 2.91 | 3.00 |
| 11 | 0.83 | Br 73% | 3.93 | 1.51 | 1.64 | 2.36 |
| 12 | 0.86 | Br 70% | 3.63 | 3.07 | 2.86 | 3.19 |
| 13 | 0.90 | Br 80% | 3.85 | 1.62 | 2.61 | 2.69 |
| 14 | 0.92 | Br 76% | 2.87 | 2.50 | 2.13 | 2.50 |
| 15 | 0.94 | Br 89% | 3.10 | 1.85 | 2.11 | 2.35 |
| 16 | 0.96 | Br 71% | 4.33 | 1.97 | 2.21 | 2.84 |
| 17 | 1.01 | Br 74% | 4.50 | 2.27 | 1.98 | 2.92 |
| 18 | 1.05 | Br 77% | 3.96 | 2.34 | 2.71 | 3.00 |
| 19 | 1.08 | Br 81% | 2.87 | 2.52 | 3.35 | 2.91 |
| 20 | 1.12 | Br 80% | 3.62 | 2.12 | 2.88 | 2.87 |
| 21 | 1.13 | Br 82% | 3.62 | 2.12 | 2.88 | 2.87 |
| 22 | 1.14 | Br 79% | 2.51 | 2.28 | 3.13 | 2.64 |
| 23 | 1.18 | Br 81% | 3.87 | 2.08 | 2.02 | 2.66 |
| 24 | 1.22 | Br 83% | 2.02 | 2.01 | 3.29 | 2.44 |
| 25 | 1.26 | Br 85% | 2.10 | 2.89 | 3.26 | 2.75 |
| 26 | 1.28 | Br 73% | 3.79 | 2.80 | 1.88 | 2.82 |
| 27 | 1.30 | Br 75% | 2.18 | 3.34 | 3.23 | 2.92 |
| 28 | 1.34 | Br 67% | 2.98 | 2.33 | 1.84 | 2.38 |
| 29 | 1.38 | Br 77% | 2.89 | 2.81 | 2.96 | 2.88 |
| 30 | 1.40 | Br 77% | 3.40 | 2.95 | 1.85 | 2.73 |
| 31 | 1.46 | Br 67% | 2.61 | 3.43 | 2.84 | 2.96 |
| 32 | 1.50 | Br 81% | 2.93 | 2.47 | 2.15 | 2.52 |
| 33 | 1.53 | Br 68% | 3.01 | 2.97 | 2.41 | 2.79 |
| 34 | 1.54 | Br 87% | 2.32 | 2.12 | 2.25 | 2.23 |
| 35 | 1.59 | Rb 48% | 1.96 | 3.15 | 1.51 | 2.21 |
| 36 | 1.62 | Br 68% | 2.17 | 1.84 | 3.12 | 2.38 |
| 37 | 1.65 | Br 67% | 3.53 | 1.76 | 2.64 | 2.64 |
| 38 | 1.67 | Br 69% | 3.05 | 2.31 | 2.51 | 2.62 |
| 39 | 1.73 | Br 56% | 2.71 | 2.08 | 3.44 | 2.74 |
| 40 | 1.78 | Br 69% | 3.33 | 2.34 | 1.17 | 2.28 |
| 41 | 1.84 | Rb 50% | 2.59 | 2.23 | 2.11 | 2.31 |
| 42 | 1.89 | Rb 65% | 1.68 | 1.11 | 1.34 | 1.38 |
| 43 | 1.91 | Br 63% | 2.10 | 1.87 | 2.49 | 2.15 |
| 44 | 1.96 | Br 71% | 1.27 | 1.90 | 2.17 | 1.78 |
| 45 | 2.03 | Br 71% | 2.31 | 1.00 | 1.74 | 1.68 |
| 46 | 2.11 | Br 77% | 2.57 | 1.78 | 1.63 | 1.99 |
| 47 | 2.24 | Br 93% | 1.58 | 1.50 | 1.44 | 1.51 |
| 48 | 2.28 | Br 97% | 1.06 | 0.93 | 1.48 | 1.15 |
| 49 | 2.31 | Br 94% | 1.04 | 1.03 | 1.07 | 1.05 |
| 50 | 2.35 | Br 77% | 1.32 | 0.97 | 2.05 | 1.44 |
| 51 | 2.36 | Br 95% | 0.99 | 0.72 | 0.91 | 0.88 |
| 52 | 2.40 | Br 90% | 1.17 | 0.71 | 0.56 | 0.81 |
| 53 | 2.47 | Br 93% | 1.17 | 1.00 | 0.90 | 1.02 |
| 54 | 2.47 | Br 92% | 1.17 | 1.00 | 0.90 | 1.02 |
| 55 | 2.49 | Br 91% | 2.91 | 1.10 | 2.07 | 2.03 |
| 56 | 2.53 | Br 94% | 0.95 | 0.79 | 1.08 | 0.94 |
| 57 | 2.58 | Br 91% | 1.48 | 1.14 | 1.19 | 1.27 |
| 58 | 2.59 | Br 89% | 1.36 | 0.76 | 0.78 | 0.97 |
| 59 | 2.68 | Br 91% | 1.70 | 1.06 | 0.88 | 1.21 |
| 60 | 2.70 | Br 88% | 1.31 | 1.39 | 0.97 | 1.22 |
| 61 | 2.75 | Br 92% | 0.94 | 1.33 | 1.34 | 1.20 |
| 62 | 3.05 | Br 88% | 0.60 | 0.42 | 0.48 | 0.50 |
| 63 | 3.13 | Br 97% | 0.47 | 0.41 | 0.34 | 0.41 |
| 64 | 3.15 | Br 98% | 0.38 | 0.25 | 0.27 | 0.30 |
| 65 | 3.18 | Br 83% | 0.42 | 0.39 | 0.34 | 0.38 |
| 66 | 3.24 | Br 97% | 0.68 | 0.45 | 0.44 | 0.52 |
| 67 | 3.24 | Br 90% | 0.68 | 0.45 | 0.44 | 0.52 |
| 68 | 3.27 | Br 95% | 0.57 | 0.45 | 0.43 | 0.48 |
| 69 | 3.31 | Br 94% | 0.65 | 0.57 | 0.68 | 0.63 |
| 70 | 3.31 | Br 96% | 0.65 | 0.57 | 0.68 | 0.63 |
| 71 | 3.35 | Br 96% | 0.69 | 0.53 | 0.82 | 0.68 |
| 72 | 3.40 | Br 85% | 0.85 | 1.10 | 0.98 | 0.98 |
| 73 | 3.45 | Br 90% | 0.61 | 0.46 | 0.30 | 0.46 |
| 74 | 3.53 | Br 80% | 0.18 | 0.01 | 0.17 | 0.12 |
| 75 | 3.57 | Br 81% | 0.24 | 0.11 | 0.35 | 0.24 |
| 76 | 3.63 | Br 81% | 0.28 | 0.18 | 0.35 | 0.27 |
| 77 | 3.66 | Br 79% | 0.23 | 0.22 | 0.27 | 0.24 |
| 78 | 3.71 | Br 79% | 0.33 | 0.22 | 0.22 | 0.26 |
| 79 | 3.76 | Br 81% | 0.15 | 0.32 | 0.27 | 0.25 |
| 80 | 3.78 | Br 79% | 0.40 | 0.42 | 0.27 | 0.37 |
| 81 | 3.81 | Br 79% | 0.33 | 0.27 | 0.45 | 0.35 |
| 82 | 3.87 | Br 82% | 0.58 | 0.29 | 0.42 | 0.43 |
| 83 | 5.08 | Br 99% | 0.09 | 0.23 | 0.50 | 0.27 |
| 84 | 5.14 | Br 99% | 0.41 | 0.45 | 0.13 | 0.33 |
| 85 | 5.22 | Br 99% | 0.30 | 0.45 | 0.28 | 0.34 |
| 86 | 5.28 | Br 99% | 0.50 | 0.60 | 0.33 | 0.48 |
| 87 | 5.34 | Br 99% | 0.41 | 0.40 | 0.42 | 0.41 |
| 88 | 5.42 | Br 99% | 0.34 | 0.48 | 0.53 | 0.45 |
| 89 | 5.88 | Br 99% | 0.07 | 0.27 | 0.20 | 0.18 |
| 90 | 5.92 | Br 100% | 0.09 | 0.33 | 0.22 | 0.21 |
| 91 | 6.01 | Br 98% | 0.30 | 0.39 | 0.24 | 0.31 |
| 92 | 6.68 | Br 61% | −0.21 | −0.05 | −0.05 | −0.10 |
| 93 | 6.80 | Br 58% | −0.34 | 0.07 | −0.24 | −0.17 |
| 94 | 6.97 | Sb 53% | 0.25 | 0.43 | −0.06 | 0.21 |
| 95 | 7.03 | Br 54% | −0.01 | 0.01 | 0.03 | 0.01 |
| 96 | 7.14 | Br 53% | 0.07 | 0.18 | 0.03 | 0.09 |
| 97 | 7.15 | Sb 54% | 0.22 | 0.22 | 0.01 | 0.15 |
| 98 | 7.21 | Br 51% | 0.10 | 0.27 | 0.00 | 0.12 |
| 99 | 7.30 | Sb 51% | 0.10 | 0.22 | 0.14 | 0.15 |
| 100 | 7.37 | Sb 51% | 0.17 | 0.25 | 0.20 | 0.21 |
| 101 | 7.40 | Sb 54% | 0.32 | 0.38 | 0.19 | 0.30 |
| 102 | 7.49 | Sb 52% | 0.06 | 0.10 | 0.31 | 0.16 |
| 103 | 7.56 | Br 56% | −0.03 | 0.10 | 0.14 | 0.07 |
| 104 | 7.64 | Br 55% | 0.08 | 0.15 | 0.06 | 0.10 |
| 105 | 7.72 | Sb 51% | 0.22 | 0.21 | 0.24 | 0.22 |
| 106 | 7.80 | Sb 53% | 0.12 | 0.09 | 0.25 | 0.15 |
| 107 | 9.06 | Br 99% | −0.07 | 0.00 | −0.14 | −0.07 |
| 108 | 9.17 | Br 99% | −0.25 | −0.05 | −0.08 | −0.13 |

Over the whole mesh, with the branches numbered by frequency at each wave vector:

| Branch | Range (THz) | Mean γ | Its standard deviation | Heat capacity at 300 K (k) | Mostly |
| --- | --- | --- | --- | --- | --- |
| 1 | 0.08 to 0.44 | 2.63 | 1.02 | 0.989 | Br 72% |
| 2 | 0.10 to 0.49 | 2.73 | 0.70 | 1.000 | Br 72% |
| 3 | 0.20 to 0.54 | 2.79 | 0.72 | 0.999 | Br 74% |
| 4 | 0.49 to 0.60 | 2.82 | 0.44 | 0.999 | Br 74% |
| 5 | 0.53 to 0.64 | 2.99 | 0.31 | 0.999 | Br 74% |
| 6 | 0.56 to 0.68 | 3.04 | 0.28 | 0.999 | Br 75% |
| 7 | 0.61 to 0.72 | 2.86 | 0.31 | 0.999 | Br 76% |
| 8 | 0.67 to 0.75 | 2.74 | 0.29 | 0.999 | Br 75% |
| 9 | 0.69 to 0.78 | 2.83 | 0.33 | 0.999 | Br 77% |
| 10 | 0.74 to 0.81 | 2.85 | 0.26 | 0.999 | Br 77% |
| 11 | 0.78 to 0.85 | 2.83 | 0.26 | 0.999 | Br 78% |
| 12 | 0.81 to 0.89 | 2.72 | 0.27 | 0.998 | Br 78% |
| 13 | 0.84 to 0.92 | 2.80 | 0.22 | 0.998 | Br 78% |
| 14 | 0.89 to 0.97 | 2.77 | 0.20 | 0.998 | Br 80% |
| 15 | 0.92 to 0.98 | 2.82 | 0.22 | 0.998 | Br 79% |
| 16 | 0.95 to 1.01 | 2.83 | 0.22 | 0.998 | Br 79% |
| 17 | 0.98 to 1.05 | 2.77 | 0.22 | 0.998 | Br 77% |
| 18 | 1.01 to 1.07 | 2.77 | 0.20 | 0.998 | Br 78% |
| 19 | 1.04 to 1.09 | 2.79 | 0.22 | 0.998 | Br 78% |
| 20 | 1.07 to 1.13 | 2.74 | 0.18 | 0.997 | Br 80% |
| 21 | 1.10 to 1.16 | 2.68 | 0.20 | 0.997 | Br 80% |
| 22 | 1.13 to 1.20 | 2.65 | 0.19 | 0.997 | Br 79% |
| 23 | 1.15 to 1.22 | 2.62 | 0.17 | 0.997 | Br 78% |
| 24 | 1.19 to 1.24 | 2.63 | 0.20 | 0.997 | Br 77% |
| 25 | 1.21 to 1.26 | 2.74 | 0.18 | 0.997 | Br 78% |
| 26 | 1.24 to 1.30 | 2.68 | 0.15 | 0.997 | Br 79% |
| 27 | 1.28 to 1.33 | 2.76 | 0.14 | 0.996 | Br 77% |
| 28 | 1.31 to 1.37 | 2.74 | 0.14 | 0.996 | Br 75% |
| 29 | 1.34 to 1.39 | 2.75 | 0.13 | 0.996 | Br 75% |
| 30 | 1.37 to 1.43 | 2.77 | 0.12 | 0.996 | Br 75% |
| 31 | 1.41 to 1.46 | 2.80 | 0.10 | 0.996 | Br 74% |
| 32 | 1.44 to 1.51 | 2.79 | 0.12 | 0.995 | Br 77% |
| 33 | 1.50 to 1.55 | 2.52 | 0.14 | 0.995 | Br 81% |
| 34 | 1.52 to 1.58 | 2.48 | 0.15 | 0.995 | Br 80% |
| 35 | 1.54 to 1.61 | 2.48 | 0.18 | 0.995 | Br 73% |
| 36 | 1.58 to 1.65 | 2.50 | 0.11 | 0.994 | Br 73% |
| 37 | 1.64 to 1.72 | 2.33 | 0.14 | 0.994 | Br 55% |
| 38 | 1.66 to 1.75 | 2.41 | 0.16 | 0.994 | Br 50% |
| 39 | 1.73 to 1.79 | 2.55 | 0.23 | 0.993 | Br 62% |
| 40 | 1.77 to 1.83 | 2.36 | 0.18 | 0.993 | Br 55% |
| 41 | 1.84 to 1.89 | 2.06 | 0.15 | 0.993 | Rb 52% |
| 42 | 1.88 to 1.95 | 1.76 | 0.14 | 0.992 | Br 53% |
| 43 | 1.91 to 1.98 | 1.77 | 0.23 | 0.992 | Br 54% |
| 44 | 1.95 to 2.08 | 1.79 | 0.15 | 0.991 | Br 68% |
| 45 | 2.02 to 2.12 | 1.85 | 0.12 | 0.991 | Br 72% |
| 46 | 2.08 to 2.17 | 1.79 | 0.09 | 0.990 | Br 71% |
| 47 | 2.22 to 2.27 | 1.33 | 0.15 | 0.989 | Br 92% |
| 48 | 2.27 to 2.30 | 1.18 | 0.15 | 0.989 | Br 94% |
| 49 | 2.29 to 2.33 | 1.21 | 0.12 | 0.989 | Br 93% |
| 50 | 2.32 to 2.36 | 1.31 | 0.09 | 0.988 | Br 82% |
| 51 | 2.35 to 2.39 | 1.07 | 0.10 | 0.988 | Br 91% |
| 52 | 2.39 to 2.43 | 1.07 | 0.14 | 0.988 | Br 90% |
| 53 | 2.42 to 2.46 | 1.16 | 0.13 | 0.987 | Br 91% |
| 54 | 2.45 to 2.48 | 0.95 | 0.17 | 0.987 | Br 91% |
| 55 | 2.46 to 2.51 | 1.25 | 0.34 | 0.987 | Br 91% |
| 56 | 2.54 to 2.56 | 1.12 | 0.09 | 0.986 | Br 94% |
| 57 | 2.55 to 2.58 | 1.21 | 0.06 | 0.986 | Br 92% |
| 58 | 2.59 to 2.63 | 1.17 | 0.10 | 0.986 | Br 91% |
| 59 | 2.63 to 2.68 | 1.16 | 0.06 | 0.985 | Br 89% |
| 60 | 2.67 to 2.70 | 1.24 | 0.03 | 0.985 | Br 90% |
| 61 | 2.74 to 2.75 | 1.22 | 0.01 | 0.984 | Br 92% |
| 62 | 3.05 to 3.09 | 0.55 | 0.02 | 0.980 | Br 89% |
| 63 | 3.12 to 3.16 | 0.39 | 0.03 | 0.979 | Br 95% |
| 64 | 3.16 to 3.18 | 0.43 | 0.05 | 0.979 | Br 95% |
| 65 | 3.18 to 3.21 | 0.41 | 0.03 | 0.979 | Br 88% |
| 66 | 3.21 to 3.24 | 0.48 | 0.03 | 0.978 | Br 92% |
| 67 | 3.23 to 3.25 | 0.52 | 0.02 | 0.978 | Br 93% |
| 68 | 3.25 to 3.28 | 0.57 | 0.05 | 0.978 | Br 95% |
| 69 | 3.28 to 3.31 | 0.59 | 0.03 | 0.977 | Br 96% |
| 70 | 3.30 to 3.33 | 0.64 | 0.05 | 0.977 | Br 95% |
| 71 | 3.34 to 3.36 | 0.67 | 0.03 | 0.976 | Br 96% |
| 72 | 3.40 to 3.42 | 0.93 | 0.04 | 0.976 | Br 84% |
| 73 | 3.45 to 3.49 | 0.48 | 0.03 | 0.975 | Br 90% |
| 74 | 3.53 to 3.56 | 0.17 | 0.04 | 0.974 | Br 80% |
| 75 | 3.56 to 3.59 | 0.20 | 0.04 | 0.973 | Br 80% |
| 76 | 3.63 to 3.66 | 0.30 | 0.05 | 0.972 | Br 81% |
| 77 | 3.65 to 3.69 | 0.24 | 0.02 | 0.972 | Br 80% |
| 78 | 3.68 to 3.75 | 0.24 | 0.02 | 0.971 | Br 80% |
| 79 | 3.74 to 3.78 | 0.29 | 0.02 | 0.970 | Br 80% |
| 80 | 3.77 to 3.80 | 0.35 | 0.02 | 0.970 | Br 80% |
| 81 | 3.80 to 3.85 | 0.38 | 0.02 | 0.969 | Br 81% |
| 82 | 3.83 to 3.91 | 0.44 | 0.02 | 0.969 | Br 82% |
| 83 | 5.07 to 5.11 | 0.26 | 0.01 | 0.947 | Br 99% |
| 84 | 5.12 to 5.17 | 0.32 | 0.01 | 0.945 | Br 99% |
| 85 | 5.17 to 5.22 | 0.36 | 0.02 | 0.944 | Br 99% |
| 86 | 5.27 to 5.33 | 0.44 | 0.03 | 0.942 | Br 99% |
| 87 | 5.33 to 5.38 | 0.43 | 0.01 | 0.941 | Br 99% |
| 88 | 5.39 to 5.45 | 0.45 | 0.01 | 0.940 | Br 99% |
| 89 | 5.88 to 5.90 | 0.19 | 0.01 | 0.929 | Br 99% |
| 90 | 5.91 to 5.93 | 0.20 | 0.01 | 0.929 | Br 100% |
| 91 | 6.00 to 6.02 | 0.30 | 0.00 | 0.926 | Br 98% |
| 92 | 6.63 to 6.75 | −0.15 | 0.04 | 0.910 | Br 60% |
| 93 | 6.79 to 6.87 | −0.11 | 0.02 | 0.907 | Br 59% |
| 94 | 6.98 to 7.05 | 0.18 | 0.02 | 0.902 | Sb 52% |
| 95 | 7.03 to 7.11 | 0.05 | 0.03 | 0.899 | Br 53% |
| 96 | 7.13 to 7.17 | 0.12 | 0.02 | 0.898 | Sb 51% |
| 97 | 7.16 to 7.22 | 0.13 | 0.02 | 0.897 | Sb 51% |
| 98 | 7.20 to 7.29 | 0.12 | 0.03 | 0.895 | Br 51% |
| 99 | 7.29 to 7.38 | 0.17 | 0.04 | 0.893 | Sb 51% |
| 100 | 7.37 to 7.42 | 0.21 | 0.03 | 0.891 | Sb 51% |
| 101 | 7.40 to 7.51 | 0.19 | 0.05 | 0.890 | Sb 51% |
| 102 | 7.49 to 7.57 | 0.11 | 0.04 | 0.887 | Br 52% |
| 103 | 7.55 to 7.66 | 0.14 | 0.04 | 0.885 | Br 51% |
| 104 | 7.64 to 7.77 | 0.18 | 0.04 | 0.883 | Br 50% |
| 105 | 7.70 to 7.79 | 0.18 | 0.04 | 0.881 | Sb 51% |
| 106 | 7.75 to 7.93 | 0.16 | 0.03 | 0.880 | Sb 53% |
| 107 | 9.06 to 9.07 | −0.06 | 0.00 | 0.842 | Br 99% |
| 108 | 9.14 to 9.17 | −0.14 | 0.01 | 0.839 | Br 99% |

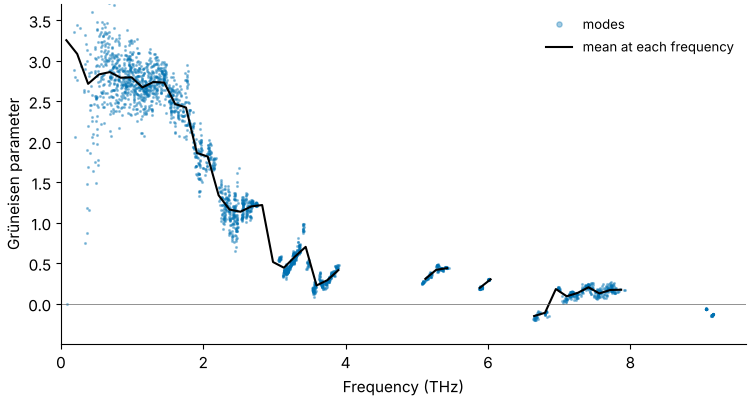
The volume Grüneisen parameters of 2,500 modes of S7 picked at random from the mesh, of which 9 lie outside the plot. A positive one softens as the crystal swells. Modes with a negative one hold 3.3% of the heat capacity at 300 K.

#### Expansion to first order

Warming at a fixed cell builds up a thermal pressure, positive in compression, whose slope with temperature is Σ c·γᵢ/V over the modes, where c is a mode's heat capacity. Letting the cell yield turns that into α = S·Σ c·γ/V. At 300 K, Cv = 2.9061 k per atom and V = 34.502 Å³ per atom, so Cv/V = 1.1629 MPa/K.

| Direction | γ, weighted by heat capacity | Thermal pressure's slope (MPa/K) | α (10⁻⁶/K) |
| --- | --- | --- | --- |
| xx | 1.676 | 1.949 | 82.19 |
| yy | 1.243 | 1.446 | 23.27 |
| zz | 1.369 | 1.592 | 50.05 |
| yz | −0.012 | −0.013 | −29.34 |
| xz | 0.071 | 0.083 | −7.53 |
| xy | −0.017 | −0.020 | −7.87 |

The first three add up to a volume coefficient of 155.5×10⁻⁶/K, and the shears are engineering strains. The tensor's principal values are 16.4, 56.4, 82.7×10⁻⁶/K. Zero-point motion alone swells the static cell by 0.60% in volume. The heat capacity at constant pressure adds T·V·α·C·α, which is 0.2050 k per atom at 300 K.

| T (K) | γ = αBV/Cv | α along a (10⁻⁶/K) | along b | along c | α volume | Volume over the static one (%) | Cp (J/(K mol of atoms)) |
| --- | --- | --- | --- | --- | --- | --- | --- |
| 30 | 2.292 | 57.21 | 38.06 | 18.43 | 99.04 | 0.748 | 9.497 |
| 40 | 2.100 | 65.82 | 45.05 | 21.94 | 116.25 | 0.856 | 12.203 |
| 50 | 1.959 | 70.97 | 49.44 | 24.19 | 126.99 | 0.978 | 14.335 |
| 75 | 1.734 | 77.08 | 55.02 | 27.34 | 140.80 | 1.315 | 18.070 |
| 100 | 1.609 | 79.47 | 57.41 | 28.94 | 146.94 | 1.676 | 20.428 |
| 125 | 1.537 | 80.59 | 58.62 | 29.87 | 150.16 | 2.048 | 21.982 |
| 150 | 1.492 | 81.20 | 59.31 | 30.45 | 152.04 | 2.426 | 23.051 |
| 200 | 1.442 | 81.78 | 60.02 | 31.09 | 154.02 | 3.191 | 24.410 |
| 250 | 1.418 | 82.05 | 60.35 | 31.41 | 154.98 | 3.964 | 25.256 |
| 300 | 1.404 | 82.19 | 60.54 | 31.59 | 155.51 | 4.740 | 25.867 |
| 350 | 1.395 | 82.27 | 60.65 | 31.70 | 155.84 | 5.519 | 26.358 |

Under 30 K the mesh is too coarse for the few modes that count. By 400 K the strain from warming has passed 1.7% in the mean or 3% in one direction, and a theory of first order gives no value.

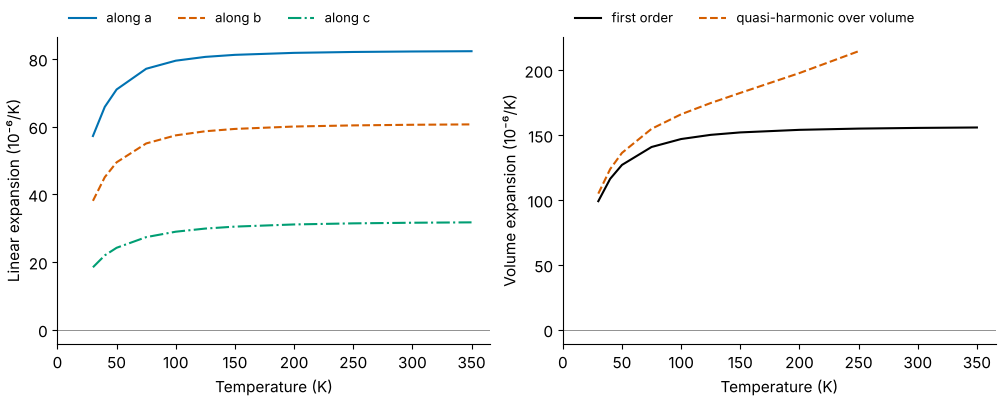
The coefficients of thermal expansion of S7, along the conventional cell's axes to first order (left) and of its volume (right). The first-order curves end before the strain from warming passes 1.7% in the mean or 3% in one direction. The quasi-harmonic curve ends where its least free energy leaves the volumes in the fit, or at 1,000 K.

#### The quasi-harmonic approximation over volume

At each of these volumes the cell's shape and the atoms were relaxed in the static potential, and the phonons were calculated again. Energies are in meV per atom, the static one being measured from the static minimum.

| Change (%) | Volume (Å³/atom) | Static energy | Static pressure (GPa) | Lowest mode (THz) | Mean (THz) | Phonons' free energy at 0 K | 300 K | 600 K | 900 K | In the fit |
| --- | --- | --- | --- | --- | --- | --- | --- | --- | --- | --- |
| −3.5 | 33.295 | 1.54 | 0.431 | 0.09 | 3.259 | 20.22 | −69.45 | −248.34 | −467.38 | yes |
| −2.0 | 33.812 | 0.48 | 0.230 | 0.09 | 3.223 | 20.00 | −71.05 | −251.53 | −472.16 | yes |
| −1.0 | 34.157 | 0.12 | 0.110 | 0.09 | 3.198 | 19.84 | −72.26 | −253.92 | −475.75 | yes |
| 0.0 | 34.502 | 0.00 | 0.000 | 0.08 | 3.176 | 19.70 | −73.27 | −255.94 | −478.76 | yes |
| 1.0 | 34.847 | 0.11 | −0.099 | 0.07 | 3.154 | 19.57 | −74.34 | −258.05 | −481.92 | yes |
| 2.0 | 35.192 | 0.42 | −0.190 | 0.07 | 3.135 | 19.45 | −75.30 | −259.95 | −484.76 | yes |
| 3.5 | 35.710 | 1.23 | −0.309 | 0.06 | 3.106 | 19.27 | −76.91 | −263.15 | −489.56 | yes |
| 5.0 | 36.227 | 2.40 | −0.410 | 0.04 | 3.079 | 19.10 | −78.48 | −266.28 | −494.25 | yes |
| 7.0 | 36.917 | 4.40 | −0.516 | 0.02 | 3.045 | 18.89 | −80.61 | −270.53 | −500.62 | no |
| 9.5 | 37.780 | 7.19 | −0.536 | 0.04i | 3.040 | 18.86 | −81.11 | −271.49 | −502.04 | no |

Modes that are imaginary or under 0.1 THz are left out of the sums, and take their entropy with them. So the fit uses the longest run of volumes round the static one in which a real lowest mode keeps a third of its frequency, the share that is left out changes by under 0.05%, the cell relaxed, and the results lie on smooth curves.

The static energy is fitted by a third-order Birch–Murnaghan curve, which gives the calculated pressures within 0.01 GPa, and the phonons' free energy by a parabola, which misses it at 300 K by at most 0.076 meV per atom. Their sum F is least at the equilibrium volume. There B = V·∂²F/∂V², α = (∂s/∂V)/B with s the entropy, and Cp = Cv + T·V·B·α².

| T (K) | Volume (Å³/atom) | B (GPa) | α volume (10⁻⁶/K) | The same to first order | Cp (J/(K mol of atoms)) |
| --- | --- | --- | --- | --- | --- |
| 0 | 34.7133 | 10.2 | 0.0 | 0.0 | 0.000 |
| 50 | 34.8511 | 9.8 | 136.3 | 127.0 | 14.422 |
| 75 | 34.9794 | 9.5 | 154.8 | 140.8 | 18.148 |
| 100 | 35.1202 | 9.2 | 166.0 | 146.9 | 20.512 |
| 125 | 35.2698 | 8.8 | 174.7 | 150.2 | 22.084 |
| 150 | 35.4281 | 8.5 | 182.5 | 152.0 | 23.186 |
| 200 | 35.7661 | 7.9 | 197.8 | 154.0 | 24.653 |
| 250 | 36.1364 | 7.2 | 214.6 | 155.0 | 25.677 |

By 300 K the least free energy has left the volumes in the fit, and no value is given.

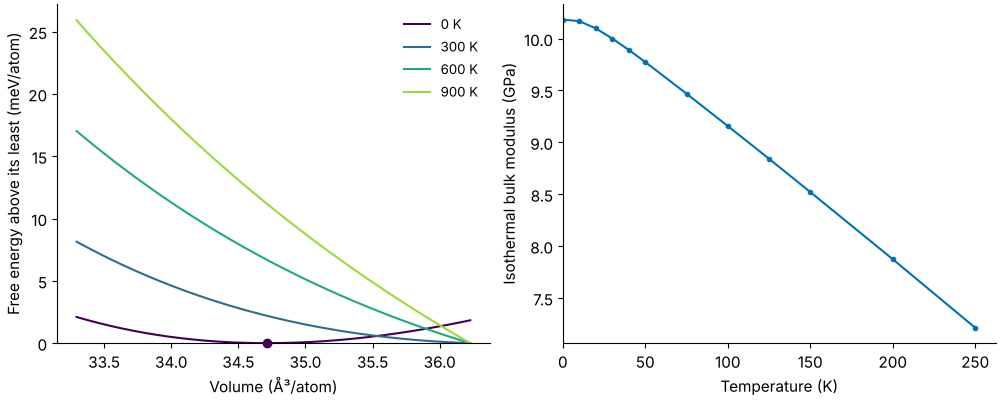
The fitted quasi-harmonic free energy of S7 against volume, each curve measured from its own lowest value, with a dot on each minimum that lies inside the range (left). The bulk modulus is the curvature at the minimum (right).

#### Error bars

The first-order calculation was repeated with a supercell of 576 atoms, a mesh of 8×4×4 and strains of ±1.0%. Its lowest mode is 0.12 THz. At 300 K the two runs give the following.

| Run | α along a (10⁻⁶/K) | along b | along c | α volume | γ = αBV/Cv | Static B (GPa) | Cp (J/(K mol of atoms)) | Entropy (J/(K mol of atoms)) |
| --- | --- | --- | --- | --- | --- | --- | --- | --- |
| Main | 82.19 | 60.54 | 31.59 | 155.51 | 1.40 | 10.50 | 25.87 | 49.31 |
| Repeated | 74.13 | 60.94 | 40.26 | 156.19 | 1.41 | 10.46 | 25.84 | 49.33 |

The route over volume ends at 250 K, so the two theories' difference there is carried to 300 K in proportion to the temperature.

| Value | Source | Arithmetic | Change |
| --- | --- | --- | --- |
| Volume expansion, first order (10⁻⁶/K) | supercell, mesh and strain | 156.19 − 155.51 | 0.68 |
| Volume expansion, first order (10⁻⁶/K) | the two theories | (214.63 − 154.98) × 300/250 | 71.58 |
| Grüneisen parameter, αBV/Cv | supercell, mesh and strain | 1.41 − 1.40 | 0.01 |
| Grüneisen parameter, αBV/Cv | the two theories | 71.58 × 0.0090, which is BV/Cv in 10⁶ K | 0.64 |
| Cp (J/(K mol of atoms)) | supercell, mesh and strain | 25.84 − 25.87 | −0.03 |
| Cp (J/(K mol of atoms)) | the expansion's bar | 2 × 71.58/155.51 × 1.70, which is Cp − Cv | 1.56 |
| Vibrational entropy (J/(K mol of atoms)) | supercell, mesh and strain | 49.33 − 49.31 | 0.02 |
| Static bulk modulus (GPa) | supercell, mesh and strain | 10.46 − 10.50 | −0.04 |

A value's bar is the root of the sum of the squares of its changes, and at least one in the last place that is printed.

### The polymorph's values

| At 300 K | Value | Error bar | The bar covers |
| --- | --- | --- | --- |
| Volume expansion, first order (10⁻⁶/K) | 155.5 | ±71.6 | supercell, mesh and strain; the two theories |
| Grüneisen parameter, αBV/Cv | 1.40 | ±0.64 | supercell, mesh and strain; the two theories |
| Cp (J/(K mol of atoms)) | 25.87 | ±1.56 | supercell, mesh and strain; the expansion's bar |
| Vibrational entropy (J/(K mol of atoms)) | 49.31 | ±0.02 | supercell, mesh and strain |
| Static bulk modulus (GPa) | 10.5 | ±0.1 | supercell, mesh and strain |
| Cp (J/(g K)) | 0.300 | ±0.018 | supercell, mesh and strain; the expansion's bar |
| Debye temperature of the hot limit, from the mean square frequency (K) | 243 | not calculated | nothing |

The linear expansion of S7 at 300 K, to first order and in 10⁻⁶/K, is:

| Run | Along a | Along b | Along c | Least principal value | Middle | Greatest |
| --- | --- | --- | --- | --- | --- | --- |
| Main | 82.2 | 60.5 | 31.6 | 16.4 | 56.4 | 82.7 |
| Repeated with other settings | 74.1 | 60.9 | 40.3 | 21.1 | 57.9 | 77.2 |

As a test, six supercells were drawn from the harmonic phonons' own distribution of displacements, with zero-point motion. This is the rms force that the harmonic constants miss in them, as a share of the whole, at the first of 100, 300 and 600 K where it passes 40%. The test's supercell is smaller than the phonons', and has harmonic constants of its own. A large share need not shift an element's mean frequency much.

| T (K) | All atoms of S7 | Br | Rb | Sb |
| --- | --- | --- | --- | --- |
| 300 | 42% | 44% | 60% | 34% |

No bar covers anharmonicity beyond the quasi-harmonic level or the functional's error. In S7 42% of the rms force at 300 K isn't harmonic, so its values at that temperature and above are rough. No separate long-range electric term is added to the phonons, so the splitting of longitudinal from transverse optical modes is missing at Γ and rough near it. Values above room temperature assume that the phase survives.

## Inelastic neutron scattering of polymorph S7

The phonons here are calculated in the learned interatomic potential that was used for the structure search.

A neutron that creates a phonon loses that phonon's energy, so the scattering at each momentum transfer Q maps the spectrum. For one mode of angular frequency ω and eigenvector e, the strength is |Σ b·exp(−Q·U·Q/2)·(Q·e)/√m|²·(n + 1)·ħ/(2ω). Σ runs over the primitive cell's N atoms, b is the natural element's coherent scattering length in pymatgen's table, U the atom's mean square displacement, m its mass and n the mode's occupation. The dynamical matrix is taken at Q with the atoms' positions in its phases, so e already holds the phase factor through which the atoms interfere. S(Q, E) is the sum of the strengths in an energy bin, averaged over the directions of Q, and divided by N and by the bin's width. Modes under 0.1 THz are left out.

### Polymorph S7

The phonons are the learned potential's, from a supercell of 1152 atoms. In each of 40 shells of Q, 0.25 1/Å thick, 100 vectors were drawn at random. The table gives S(Q, E) in thousandths of fm² per meV and atom, averaged over ranges of Q in 1/Å. Empty rows are skipped. Below the optical modes the scattering comes from few of the vectors, and is the least sure. Warming fills the low modes, but its thermal factor also weakens every one-phonon line, so the warm spectrum can lie under the cold one at high energies.

| Energy (meV) | 20 K, Q 0 to 2 | 20 K, Q 2 to 4 | 20 K, Q 4 to 6 | 20 K, Q 6 to 8 | 20 K, Q 8 to 10 | 300 K, Q 2 to 10 |
| --- | --- | --- | --- | --- | --- | --- |
| 0.0 to 1.0 | 3.3 | 106.2 | 88.7 | 266.5 | 210.3 | 472.9 |
| 1.0 to 2.0 | 19.2 | 196.1 | 513.8 | 859.9 | 1166.8 | 1175.3 |
| 2.0 to 3.0 | 28.8 | 289.9 | 692.6 | 1131.8 | 1630.9 | 1213.8 |
| 3.0 to 3.9 | 25.8 | 222.0 | 535.9 | 913.0 | 1251.8 | 782.8 |
| 3.9 to 4.9 | 24.9 | 199.0 | 493.3 | 800.3 | 1128.6 | 624.9 |
| 4.9 to 5.9 | 19.5 | 142.8 | 357.1 | 595.6 | 832.9 | 397.2 |
| 5.9 to 6.9 | 14.1 | 102.7 | 242.5 | 416.3 | 578.2 | 241.6 |
| 6.9 to 7.9 | 9.8 | 67.3 | 166.1 | 285.6 | 410.3 | 150.2 |
| 7.9 to 8.9 | 6.7 | 50.7 | 126.6 | 215.4 | 308.9 | 107.5 |
| 8.9 to 9.9 | 8.0 | 56.7 | 134.8 | 236.9 | 340.6 | 102.4 |
| 9.9 to 10.8 | 9.1 | 65.5 | 173.8 | 290.4 | 406.5 | 120.0 |
| 10.8 to 11.8 | 3.5 | 26.4 | 66.0 | 112.7 | 160.5 | 44.3 |
| 11.8 to 12.8 | 1.1 | 7.7 | 19.5 | 32.5 | 48.7 | 10.9 |
| 12.8 to 13.8 | 9.0 | 58.0 | 144.7 | 255.7 | 358.8 | 85.8 |
| 13.8 to 14.8 | 4.7 | 30.3 | 77.3 | 135.6 | 195.6 | 50.0 |
| 14.8 to 15.8 | 3.8 | 32.5 | 80.6 | 140.4 | 199.3 | 55.4 |
| 15.8 to 16.8 | 1.4 | 11.1 | 28.1 | 48.7 | 70.4 | 19.3 |
| 20.7 to 21.7 | 2.0 | 14.3 | 37.0 | 63.9 | 91.3 | 21.8 |
| 21.7 to 22.7 | 1.9 | 14.7 | 36.8 | 61.1 | 92.8 | 21.4 |
| 23.7 to 24.6 | 1.5 | 8.1 | 20.5 | 37.9 | 55.3 | 11.7 |
| 24.6 to 25.6 | 0.7 | 3.9 | 9.6 | 17.5 | 26.9 | 5.7 |
| 26.6 to 27.6 | 0.3 | 1.2 | 3.1 | 5.5 | 7.9 | 1.2 |
| 27.6 to 28.6 | 0.9 | 4.0 | 10.8 | 19.8 | 27.9 | 4.1 |
| 28.6 to 29.6 | 1.5 | 5.5 | 15.6 | 29.4 | 44.0 | 8.1 |
| 29.6 to 30.6 | 2.3 | 8.0 | 22.8 | 46.4 | 66.2 | 11.6 |
| 30.6 to 31.5 | 1.8 | 7.2 | 19.0 | 38.3 | 53.6 | 9.4 |
| 31.5 to 32.5 | 1.6 | 6.1 | 16.5 | 33.9 | 48.6 | 7.9 |
| 32.5 to 33.5 | 0.1 | 0.2 | 0.4 | 1.5 | 1.8 | 0.3 |
| 37.5 to 38.5 | 1.2 | 4.4 | 13.8 | 23.6 | 31.0 | 4.0 |

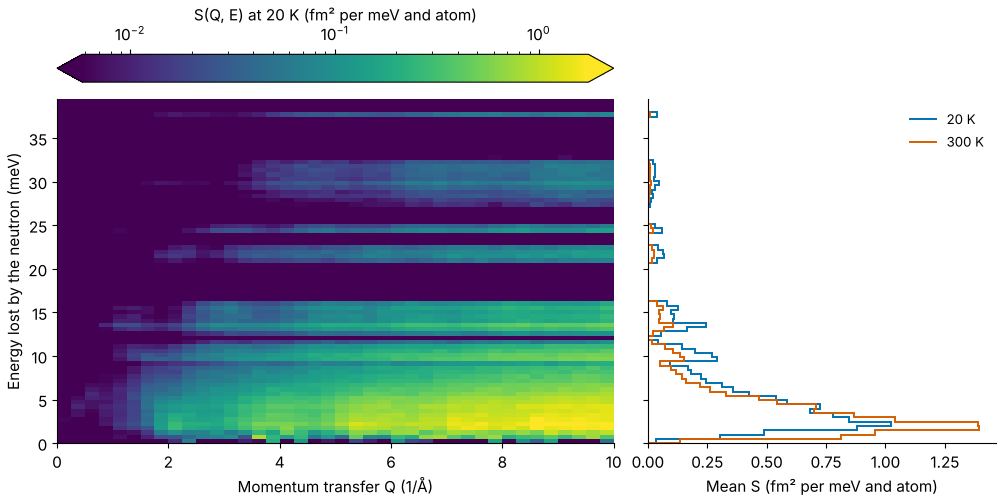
The coherent one-phonon scattering by a powder of S7 at 20 K (left, on a logarithmic scale), and its mean over Q from 2 to 10 1/Å at two temperatures (right). The speckle comes from sampling 100 vectors in each shell of Q.

These are the peaks of the mean spectrum at 20 K. A peak is a bin, 0.49 meV wide, that stands over three combined standard errors above the dip between it and any higher one. The search starts after the first bin that lies wholly above 0.1 THz, and at most the ten highest are listed.

| Energy (meV) | THz | S (fm² per meV and atom) | Standard error of S over ten batches of directions |
| --- | --- | --- | --- |
| 2.2 | 0.54 | 1.0247 | ±0.0137 |
| 4.2 | 1.01 | 0.7236 | ±0.0063 |
| 9.6 | 2.32 | 0.2913 | ±0.0018 |
| 13.6 | 3.28 | 0.2452 | ±0.0011 |
| 15.5 | 3.75 | 0.1279 | ±0.0027 |
| 21.4 | 5.19 | 0.0665 | ±0.0008 |
| 24.4 | 5.90 | 0.0609 | ±0.0012 |
| 29.8 | 7.21 | 0.0450 | ±0.0009 |
| 31.8 | 7.69 | 0.0310 | ±0.0005 |
| 37.7 | 9.12 | 0.0364 | ±0.0011 |

### Limits

As a test, six supercells were drawn from the harmonic phonons' own distribution of displacements, with zero-point motion. This is the rms force that the harmonic constants miss in them, as a share of the whole, at the first of 100, 300 and 600 K where it passes 40%. The test's supercell is smaller than the phonons', and has harmonic constants of its own. A large share need not shift an element's mean frequency much.

| T (K) | All atoms of S7 | Br | Rb | Sb |
| --- | --- | --- | --- | --- |
| 300 | 42% | 44% | 60% | 34% |

The bars cover the sampling alone. Incoherent scattering, absorption, scattering by several phonons and the modes' widths are left out, as is which Q and E an instrument can reach. In S7 42% of the rms force at 300 K isn't harmonic, so its values at that temperature and above are rough. No separate long-range electric term is added to the phonons, so the splitting of longitudinal from transverse optical modes is missing at Γ and rough near it.

## Powder patterns and thermal motion of polymorph S7

DFT here is VASP in r²SCAN+rVV10.

The phonons here are calculated in the learned interatomic potential that was used for the structure search.

A powder pattern is how a laboratory would recognise the phase. The lines' places follow from the cell by Bragg's law, λ = 2d sin θ, and their strengths from the structure factor F = Σ f·exp(−2π² g·U·g)·exp(2πi g·r), summed over the atoms. Here g is the reciprocal vector of length 1/d, r an atom's place, U its tensor of mean square displacements, and f its scattering strength. For X-rays f starts at the atomic number and falls with sin θ/λ, and for neutrons it's a fixed length, which doesn't grow with the atomic number. Both come from standard tables for neutral, natural atoms. The wavelength is set to λ = 1.5406 Å (copper Kα₁) throughout.

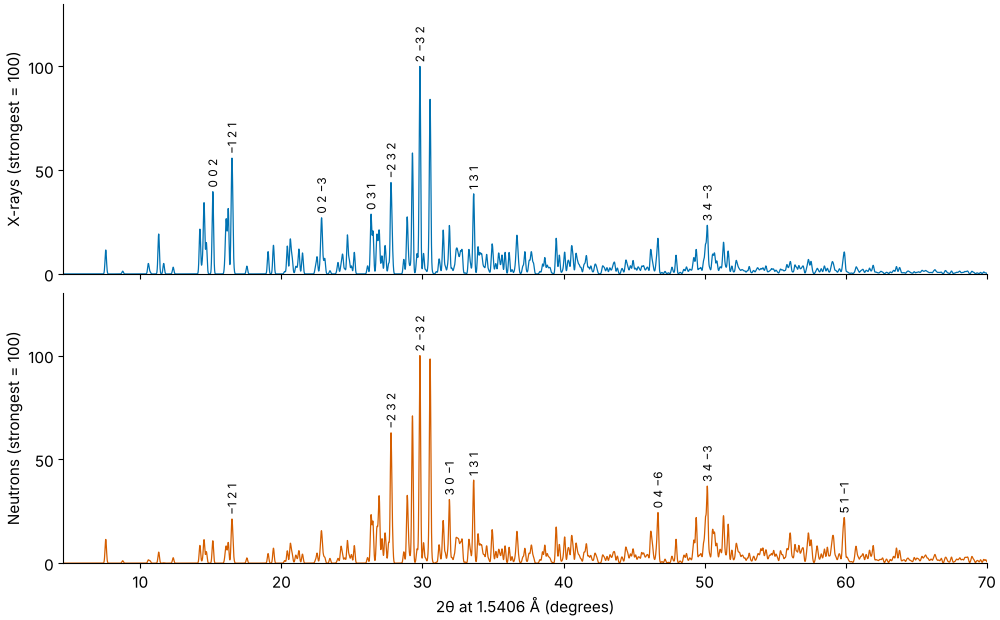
The calculated powder pattern of S7, for X-rays (top) and neutrons (bottom). Lines are given a full width of 0.12°, and some strong peaks are labelled, in the conventional cell of S7, by the reflection that adds the most at their top.

### Polymorph S7

DFT's static cell, in P1, has a = 8.910, b = 12.928 and c = 12.942 Å, with α = 100.7°, β = 108.2° and γ = 109.6°. The thermal strain comes from the learned potential's phonons in twelve strained cells. To first order it is the elastic compliance times Σ E·γ/V, where E is a mode's energy with its zero-point part, γ its Grüneisen tensor and V the volume. At 300 K that gives 2.48%, 1.84% and 0.97% along a, b and c. The cell then has a = 9.131, b = 13.166 and c = 13.068 Å, with α = 100.7°, β = 108.6° and γ = 109.8°, which is 4.8% larger in volume. The fractional coordinates are left as DFT's.

#### Thermal motion

An atom of mass m has U = Σ E·e·e*/(m·ω²), averaged over the mesh's wave vectors and summed over the branches, where E is a mode's energy with its zero-point part and e the atom's part of its eigenvector. These come from the learned potential's harmonic phonons, on a mesh of 10×6×6. A finite mesh misses a little of the longest waves' motion. At 300 K the distinct sites have the following, in Å², with B = 8π²U for the mean.

| Element and Wyckoff letter | x | y | z | Least U | Middle | Greatest | Mean U | B |
| --- | --- | --- | --- | --- | --- | --- | --- | --- |
| Br a | 0.4389 | 0.6738 | 0.7991 | 0.0255 | 0.0458 | 0.0564 | 0.0425 | 3.36 |
| Br a | 0.5148 | 0.7638 | 0.3340 | 0.0280 | 0.0402 | 0.0707 | 0.0463 | 3.66 |
| Br a | 0.1174 | 0.1392 | 0.8071 | 0.0260 | 0.0322 | 0.0672 | 0.0418 | 3.30 |
| Br a | 0.6630 | 0.3270 | 0.6084 | 0.0277 | 0.0426 | 0.0537 | 0.0414 | 3.27 |
| Br a | 0.2455 | 0.2032 | 0.3574 | 0.0233 | 0.0506 | 0.0656 | 0.0465 | 3.67 |
| Br a | 0.0983 | 0.4221 | 0.8683 | 0.0227 | 0.0348 | 0.0964 | 0.0513 | 4.05 |
| Br a | 0.9090 | 0.8405 | 0.5890 | 0.0303 | 0.0481 | 0.0634 | 0.0472 | 3.73 |
| Br a | 0.3818 | 0.7962 | 0.0538 | 0.0231 | 0.0471 | 0.0727 | 0.0477 | 3.76 |
| Br a | 0.7432 | 0.0796 | 0.1129 | 0.0254 | 0.0367 | 0.0464 | 0.0361 | 2.85 |
| Br a | 0.5345 | 0.5287 | 0.4485 | 0.0325 | 0.0607 | 0.1214 | 0.0715 | 5.65 |
| Br a | 0.4981 | 0.5353 | 0.1249 | 0.0270 | 0.0523 | 0.0788 | 0.0527 | 4.16 |
| Br a | 0.6077 | 0.1466 | 0.3340 | 0.0244 | 0.0489 | 0.0842 | 0.0525 | 4.14 |
| Br a | 0.6574 | 0.0420 | 0.5826 | 0.0242 | 0.0401 | 0.0863 | 0.0502 | 3.96 |
| Br a | 0.1267 | 0.2715 | 0.0814 | 0.0207 | 0.0419 | 0.0638 | 0.0421 | 3.32 |
| Br a | 0.9674 | 0.6159 | 0.7439 | 0.0375 | 0.0618 | 0.0722 | 0.0572 | 4.51 |
| Br a | 0.3653 | 0.9404 | 0.8352 | 0.0241 | 0.0408 | 0.0577 | 0.0409 | 3.23 |
| Br a | 0.9763 | 0.3734 | 0.2742 | 0.0301 | 0.0531 | 0.0642 | 0.0492 | 3.88 |
| Br a | 0.7323 | 0.6470 | 0.7675 | 0.0362 | 0.0404 | 0.0619 | 0.0462 | 3.65 |
| Br a | 0.1451 | 0.6644 | 0.4882 | 0.0423 | 0.0615 | 0.0875 | 0.0637 | 5.03 |
| Br a | 0.1312 | 0.3986 | 0.5821 | 0.0365 | 0.0765 | 0.1174 | 0.0768 | 6.06 |
| Br a | 0.2907 | 0.0977 | 0.6080 | 0.0236 | 0.0421 | 0.0730 | 0.0462 | 3.65 |
| Br a | 0.4781 | 0.3945 | 0.8370 | 0.0222 | 0.0334 | 0.0420 | 0.0325 | 2.57 |
| Br a | 0.2305 | 0.9154 | 0.3335 | 0.0262 | 0.0430 | 0.0705 | 0.0466 | 3.68 |
| Br a | 0.5184 | 0.2563 | 0.0619 | 0.0227 | 0.0385 | 0.0598 | 0.0403 | 3.18 |
| Br a | 0.8139 | 0.8183 | 0.0834 | 0.0243 | 0.0464 | 0.0548 | 0.0419 | 3.30 |
| Br a | 0.1214 | 0.6258 | 0.1561 | 0.0319 | 0.0464 | 0.0746 | 0.0510 | 4.03 |
| Br a | 0.7893 | 0.9552 | 0.8573 | 0.0232 | 0.0368 | 0.0448 | 0.0349 | 2.76 |
| Br a | 0.8369 | 0.5216 | 0.0129 | 0.0310 | 0.0376 | 0.0555 | 0.0414 | 3.27 |
| Rb a | 0.7135 | 0.2138 | 0.8624 | 0.0390 | 0.0465 | 0.0519 | 0.0458 | 3.62 |
| Rb a | 0.8828 | 0.9985 | 0.3754 | 0.0420 | 0.0590 | 0.1190 | 0.0733 | 5.79 |
| Rb a | 0.2033 | 0.0101 | 0.0679 | 0.0475 | 0.0497 | 0.0812 | 0.0595 | 4.70 |
| Sb a | 0.5859 | 0.8759 | 0.9573 | 0.0210 | 0.0264 | 0.0281 | 0.0251 | 1.99 |
| Sb a | 0.5821 | 0.7344 | 0.5319 | 0.0315 | 0.0385 | 0.0463 | 0.0388 | 3.06 |
| Sb a | 0.3088 | 0.3426 | 0.9671 | 0.0207 | 0.0241 | 0.0302 | 0.0250 | 1.97 |
| Sb a | 0.4468 | 0.1221 | 0.4716 | 0.0221 | 0.0266 | 0.0296 | 0.0261 | 2.06 |
| Sb a | 0.9291 | 0.4578 | 0.4470 | 0.0284 | 0.0528 | 0.0623 | 0.0478 | 3.78 |

| T (K) | Mean U of Br | Mean U of Rb | Mean U of Sb |
| --- | --- | --- | --- |
| 0 | 0.0036 | 0.0045 | 0.0021 |
| 100 | 0.0164 | 0.0203 | 0.0111 |
| 200 | 0.0320 | 0.0398 | 0.0218 |
| 300 | 0.0478 | 0.0595 | 0.0326 |
| 400 | 0.0636 | 0.0793 | 0.0434 |
| 600 | 0.0954 | 0.1189 | 0.0650 |
| 900 | 0.1430 | 0.1782 | 0.0974 |

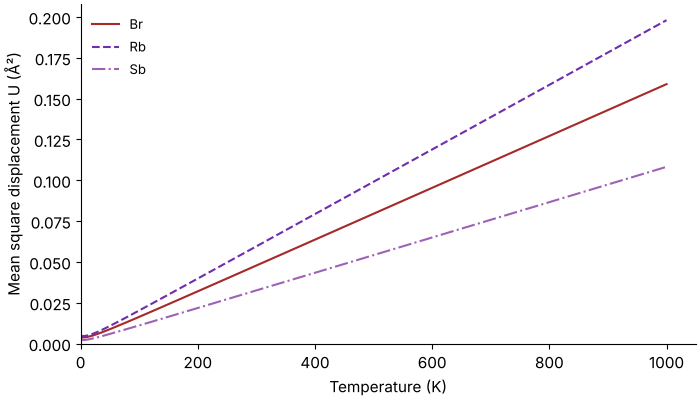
The harmonic mean square displacement along one direction in S7, averaged over directions and over each element's atoms. What remains at 0 K is zero-point motion.

#### The strongest X-ray line, worked through

For 2 −3 2, d = 2.9936 Å, so 2θ = 29.82° and sin θ/λ = 0.1670 per Å. Each element's sum is over its atoms in the calculated cell of 36, and holds their phases and thermal factors.

| Element | f (electrons) | Sum, real part | Imaginary part |
| --- | --- | --- | --- |
| Br | 29.27 | −16.238 | 4.608 |
| Rb | 30.89 | −2.671 | −0.244 |
| Sb | 42.97 | −2.525 | 1.025 |

Adding f times each sum gives |F| = 688.0 electrons. The line's strength is |F|² times the number of equivalent reflections, 2, times the Lorentz and polarisation factor (1 + cos²2θ)/(sin²θ·cos θ) = 27.4. Neutrons have the same form without the factor 1 + cos²2θ.

#### Lines

From 2θ = 3.1° to 70°, 502 distinct reflections reach 1% of the strongest for X-rays or for neutrons. These are the 150 strongest. Reflections that overlap are listed apart.

| h k l | d (Å) | 2θ (°) | Equivalents | X-ray F (electrons) | X-ray strength (strongest = 100) | Neutron F (fm) | Neutron strength (strongest = 100) |
| --- | --- | --- | --- | --- | --- | --- | --- |
| 0 1 0 | 11.6938 | 7.55 | 2 | 39.3 | 5.4 | 7.7 | 4.0 |
| 0 0 1 | 11.6932 | 7.55 | 2 | 44.8 | 7.1 | 11.4 | 8.8 |
| 1 −1 0 | 8.3616 | 10.57 | 2 | 54.9 | 5.4 | 7.0 | 1.7 |
| 1 0 0 | 7.8205 | 11.31 | 2 | 115.5 | 20.9 | 14.0 | 6.0 |
| −1 1 1 | 7.5833 | 11.66 | 2 | 61.1 | 5.5 | 2.4 | 0.2 |
| 1 −1 1 | 6.2205 | 14.23 | 2 | 154.5 | 23.5 | 22.3 | 9.6 |
| 1 1 −1 | 6.1451 | 14.40 | 2 | 75.3 | 5.4 | 7.8 | 1.2 |
| 1 −2 0 | 6.0993 | 14.51 | 2 | 122.7 | 14.2 | 17.4 | 5.6 |
| 0 2 −1 | 6.0931 | 14.53 | 2 | 143.7 | 19.5 | 16.4 | 5.0 |
| 1 0 −2 | 6.0278 | 14.68 | 2 | 132.4 | 16.2 | 18.4 | 6.2 |
| 0 0 2 | 5.8466 | 15.14 | 2 | 223.0 | 43.0 | 26.1 | 11.6 |
| 1 0 1 | 5.5295 | 16.02 | 2 | 89.8 | 6.2 | 14.5 | 3.2 |
| 1 1 0 | 5.5028 | 16.09 | 2 | 185.5 | 26.3 | 23.0 | 8.0 |
| 1 −2 1 | 5.4549 | 16.24 | 2 | 211.8 | 33.7 | 27.3 | 11.1 |
| 1 1 −2 | 5.3787 | 16.47 | 2 | 198.6 | 28.8 | 28.4 | 11.7 |
| −1 2 1 | 5.3620 | 16.52 | 2 | 232.4 | 39.2 | 32.2 | 14.9 |
| 0 2 1 | 4.6527 | 19.06 | 2 | 137.0 | 10.1 | 20.1 | 4.4 |
| −2 1 1 | 4.5625 | 19.44 | 2 | 170.0 | 15.0 | 27.9 | 8.1 |
| 1 2 −1 | 4.3451 | 20.42 | 2 | 176.5 | 14.6 | 26.5 | 6.7 |
| 2 −1 0 | 4.3036 | 20.62 | 2 | 140.8 | 9.1 | 20.0 | 3.7 |
| 1 −3 0 | 4.3000 | 20.64 | 2 | 135.7 | 8.4 | 24.0 | 5.3 |
| 2 0 −1 | 4.2783 | 20.74 | 2 | 136.4 | 8.4 | 22.9 | 4.8 |
| 2 −2 0 | 4.1808 | 21.23 | 2 | 108.2 | 5.1 | 17.7 | 2.8 |
| −1 2 2 | 4.1772 | 21.25 | 2 | 135.1 | 7.9 | 20.5 | 3.7 |
| 2 0 −2 | 4.1348 | 21.47 | 2 | 105.4 | 4.7 | 16.2 | 2.3 |
| 1 2 0 | 3.9429 | 22.53 | 2 | 151.4 | 8.7 | 26.0 | 5.3 |
| 0 0 3 | 3.8977 | 22.80 | 2 | 139.2 | 7.2 | 30.5 | 7.1 |
| 0 2 −3 | 3.8870 | 22.86 | 2 | 246.6 | 22.5 | 39.3 | 11.8 |
| −1 3 1 | 3.8691 | 22.97 | 2 | 119.8 | 5.3 | 21.9 | 3.6 |
| −1 1 3 | 3.8506 | 23.08 | 2 | 144.8 | 7.6 | 19.5 | 2.9 |
| 2 −2 1 | 3.7017 | 24.02 | 2 | 128.8 | 5.5 | 18.4 | 2.3 |
| 1 2 −3 | 3.6728 | 24.21 | 2 | 94.4 | 2.9 | 33.1 | 7.5 |
| 2 1 −2 | 3.6540 | 24.34 | 2 | 118.2 | 4.5 | 16.1 | 1.7 |
| 2 0 −3 | 3.6043 | 24.68 | 2 | 252.6 | 20.1 | 42.9 | 12.1 |
| 0 2 2 | 3.5860 | 24.81 | 2 | 150.6 | 7.1 | 24.9 | 4.0 |
| −2 3 1 | 3.5640 | 24.96 | 2 | 116.3 | 4.2 | 26.8 | 4.6 |
| −2 1 3 | 3.5353 | 25.17 | 2 | 193.2 | 11.3 | 38.7 | 9.5 |
| 0 3 1 | 3.3792 | 26.35 | 2 | 298.7 | 24.5 | 53.6 | 16.7 |
| 0 1 3 | 3.3791 | 26.35 | 2 | 147.4 | 6.0 | 37.9 | 8.4 |
| 0 3 −3 | 3.3651 | 26.47 | 2 | 151.9 | 6.3 | 42.2 | 10.3 |
| 2 1 −3 | 3.3602 | 26.50 | 2 | 248.9 | 16.8 | 48.1 | 13.3 |
| 1 2 1 | 3.3276 | 26.77 | 2 | 261.0 | 18.1 | 53.4 | 16.1 |
| 1 −2 3 | 3.3161 | 26.86 | 2 | 140.0 | 5.2 | 39.6 | 8.8 |
| 2 1 0 | 3.3070 | 26.94 | 2 | 278.2 | 20.3 | 76.6 | 32.6 |
| 1 3 −2 | 3.2874 | 27.10 | 2 | 132.8 | 4.6 | 28.3 | 4.4 |
| 1 −1 3 | 3.2825 | 27.14 | 2 | 143.6 | 5.3 | 41.0 | 9.2 |
| 1 3 −1 | 3.2603 | 27.33 | 2 | 101.7 | 2.6 | 34.5 | 6.5 |
| −1 3 2 | 3.2592 | 27.34 | 2 | 194.1 | 9.6 | 36.6 | 7.2 |
| 1 1 −4 | 3.2510 | 27.41 | 2 | 97.7 | 2.4 | 30.1 | 4.9 |
| 1 −4 0 | 3.2289 | 27.60 | 2 | 145.8 | 5.3 | 45.1 | 10.8 |
| −2 3 2 | 3.2103 | 27.77 | 2 | 424.4 | 44.3 | 112.1 | 66.0 |
| −2 2 3 | 3.1997 | 27.86 | 2 | 231.8 | 13.1 | 54.3 | 15.4 |
| 2 −2 2 | 3.1102 | 28.68 | 2 | 181.8 | 7.6 | 34.7 | 5.9 |
| 0 4 −1 | 3.0852 | 28.92 | 2 | 131.0 | 3.9 | 41.5 | 8.4 |
| 0 1 −4 | 3.0850 | 28.92 | 2 | 312.1 | 22.0 | 69.6 | 23.6 |
| 1 3 −3 | 3.0771 | 28.99 | 2 | 139.4 | 4.4 | 43.1 | 9.0 |
| 0 4 −2 | 3.0465 | 29.29 | 2 | 486.8 | 52.0 | 118.7 | 66.8 |
| 0 2 −4 | 3.0464 | 29.29 | 2 | 215.9 | 10.2 | 48.5 | 11.1 |
| 2 0 −4 | 3.0139 | 29.62 | 2 | 198.0 | 8.4 | 36.3 | 6.1 |
| −3 1 1 | 2.9963 | 29.79 | 2 | 157.3 | 5.2 | 46.0 | 9.7 |
| 2 −3 2 | 2.9936 | 29.82 | 2 | 688.0 | 100.0 | 147.6 | 100.0 |
| −1 4 1 | 2.9690 | 30.07 | 2 | 222.9 | 10.3 | 47.7 | 10.3 |
| −2 4 1 | 2.9360 | 30.42 | 2 | 151.5 | 4.6 | 31.0 | 4.2 |
| 2 1 −4 | 2.9252 | 30.54 | 2 | 586.1 | 69.0 | 130.8 | 75.1 |
| 0 0 4 | 2.9233 | 30.56 | 2 | 325.6 | 21.3 | 90.2 | 35.7 |
| 2 1 1 | 2.8671 | 31.17 | 2 | 182.7 | 6.4 | 45.4 | 8.7 |
| 0 3 2 | 2.8403 | 31.47 | 2 | 181.0 | 6.2 | 35.1 | 5.1 |
| 0 2 3 | 2.8402 | 31.47 | 2 | 293.3 | 16.2 | 63.3 | 16.6 |
| 3 −1 0 | 2.8129 | 31.79 | 2 | 144.3 | 3.8 | 35.4 | 5.1 |
| 3 0 −1 | 2.8023 | 31.91 | 2 | 371.0 | 25.1 | 91.9 | 34.2 |
| 1 2 2 | 2.7637 | 32.37 | 2 | 192.1 | 6.5 | 44.1 | 7.7 |
| 3 0 −3 | 2.7566 | 32.45 | 2 | 220.8 | 8.6 | 44.6 | 7.8 |
| 2 2 0 | 2.7514 | 32.52 | 2 | 161.0 | 4.5 | 39.0 | 5.9 |
| −3 3 2 | 2.7460 | 32.58 | 2 | 181.6 | 5.8 | 46.5 | 8.4 |
| −3 2 3 | 2.7361 | 32.70 | 2 | 209.7 | 7.6 | 43.0 | 7.1 |
| 2 −4 2 | 2.7275 | 32.81 | 2 | 260.6 | 11.7 | 56.1 | 12.1 |
| 2 2 −4 | 2.6893 | 33.29 | 2 | 270.9 | 12.2 | 57.1 | 12.2 |
| −2 4 2 | 2.6810 | 33.40 | 2 | 169.9 | 4.8 | 39.6 | 5.8 |
| 1 1 3 | 2.6687 | 33.55 | 2 | 157.9 | 4.1 | 41.3 | 6.3 |
| 1 3 1 | 2.6627 | 33.63 | 2 | 492.9 | 39.6 | 106.6 | 41.7 |
| 0 4 1 | 2.6391 | 33.94 | 2 | 217.8 | 7.6 | 42.7 | 6.6 |
| 0 1 4 | 2.6390 | 33.94 | 2 | 151.1 | 3.6 | 42.8 | 6.6 |
| 1 −5 1 | 2.6293 | 34.07 | 2 | 245.1 | 9.5 | 49.0 | 8.6 |
| −1 4 2 | 2.6207 | 34.19 | 2 | 234.6 | 8.7 | 46.9 | 7.8 |
| 3 −3 1 | 2.5931 | 34.56 | 2 | 215.1 | 7.1 | 44.3 | 6.8 |
| 3 −4 0 | 2.5664 | 34.93 | 2 | 194.9 | 5.7 | 46.9 | 7.5 |
| 1 −5 0 | 2.5618 | 35.00 | 2 | 178.6 | 4.8 | 37.2 | 4.7 |
| −3 1 4 | 2.5469 | 35.21 | 2 | 148.0 | 3.2 | 37.7 | 4.8 |
| 2 0 −5 | 2.5172 | 35.64 | 2 | 226.7 | 7.4 | 42.0 | 5.8 |
| 2 −1 3 | 2.5030 | 35.85 | 2 | 215.8 | 6.6 | 40.7 | 5.4 |
| 2 1 −5 | 2.5017 | 35.87 | 2 | 185.9 | 4.9 | 35.5 | 4.1 |
| 2 3 −1 | 2.4832 | 36.14 | 2 | 284.1 | 11.2 | 51.7 | 8.6 |
| 3 −4 1 | 2.4469 | 36.70 | 2 | 339.3 | 15.5 | 67.7 | 14.3 |
| −2 5 1 | 2.4403 | 36.80 | 2 | 197.8 | 5.2 | 33.7 | 3.5 |
| 1 −4 4 | 2.4108 | 37.27 | 2 | 240.1 | 7.5 | 40.9 | 5.1 |
| −1 1 5 | 2.3836 | 37.71 | 2 | 229.2 | 6.7 | 42.4 | 5.4 |
| −2 3 4 | 2.3735 | 37.88 | 2 | 193.8 | 4.7 | 30.1 | 2.7 |
| 3 −3 2 | 2.3354 | 38.52 | 2 | 203.3 | 5.0 | 44.8 | 5.7 |
| 0 4 2 | 2.3264 | 38.67 | 2 | 250.7 | 7.5 | 56.4 | 9.0 |
| −4 2 2 | 2.2813 | 39.47 | 2 | 355.8 | 14.5 | 74.6 | 15.2 |
| 3 0 −5 | 2.2682 | 39.71 | 2 | 269.3 | 8.2 | 56.9 | 8.8 |
| −3 1 5 | 2.2492 | 40.06 | 2 | 208.3 | 4.8 | 46.4 | 5.7 |
| −4 1 2 | 2.2472 | 40.09 | 2 | 254.7 | 7.2 | 58.9 | 9.2 |
| 3 −5 1 | 2.2364 | 40.29 | 2 | 192.5 | 4.1 | 41.4 | 4.5 |
| −4 3 2 | 2.2310 | 40.40 | 2 | 201.4 | 4.4 | 46.8 | 5.7 |
| 2 −5 3 | 2.2224 | 40.56 | 2 | 218.7 | 5.2 | 43.8 | 5.0 |
| 3 2 −4 | 2.2218 | 40.57 | 2 | 249.5 | 6.7 | 51.9 | 7.0 |
| 1 1 4 | 2.2061 | 40.87 | 2 | 249.6 | 6.6 | 49.4 | 6.3 |
| 0 4 3 | 2.0387 | 44.40 | 2 | 234.8 | 4.9 | 55.1 | 6.8 |
| 3 −1 3 | 1.9644 | 46.17 | 2 | 376.5 | 11.4 | 84.1 | 14.7 |
| 0 5 2 | 1.9603 | 46.28 | 2 | 218.7 | 3.8 | 52.4 | 5.7 |
| 0 4 −6 | 1.9435 | 46.70 | 2 | 431.1 | 14.6 | 104.7 | 22.3 |
| −3 2 6 | 1.8947 | 47.98 | 2 | 334.7 | 8.3 | 76.3 | 11.3 |
| 1 −7 1 | 1.8512 | 49.18 | 2 | 212.6 | 3.2 | 49.2 | 4.5 |
| 2 −7 0 | 1.8484 | 49.26 | 2 | 289.4 | 5.8 | 68.6 | 8.8 |
| 3 0 3 | 1.8432 | 49.41 | 2 | 373.1 | 9.6 | 97.1 | 17.4 |
| 2 1 4 | 1.8256 | 49.91 | 2 | 238.2 | 3.8 | 50.2 | 4.6 |
| 0 5 −6 | 1.8207 | 50.06 | 2 | 388.3 | 10.1 | 95.6 | 16.6 |
| 3 4 −3 | 1.8162 | 50.19 | 2 | 504.2 | 17.0 | 126.1 | 28.7 |
| 2 −1 5 | 1.8161 | 50.19 | 2 | 272.0 | 4.9 | 63.2 | 7.2 |
| 2 5 −1 | 1.8048 | 50.53 | 2 | 233.2 | 3.6 | 59.5 | 6.3 |
| −5 3 3 | 1.8028 | 50.59 | 2 | 281.5 | 5.2 | 73.6 | 9.6 |
| 3 −7 0 | 1.7992 | 50.70 | 2 | 381.5 | 9.5 | 88.6 | 13.9 |
| 2 5 −5 | 1.7849 | 51.13 | 2 | 195.3 | 2.4 | 51.7 | 4.7 |
| −3 3 6 | 1.7791 | 51.31 | 2 | 219.8 | 3.1 | 54.4 | 5.1 |
| −2 3 6 | 1.7775 | 51.36 | 2 | 399.4 | 10.1 | 92.8 | 14.9 |
| −4 2 6 | 1.7677 | 51.67 | 2 | 209.1 | 2.7 | 69.6 | 8.3 |
| 0 2 −7 | 1.7672 | 51.68 | 2 | 280.2 | 4.9 | 64.4 | 7.1 |
| −5 4 3 | 1.7500 | 52.23 | 2 | 308.2 | 5.8 | 70.9 | 8.5 |
| 3 4 −1 | 1.7215 | 53.16 | 2 | 254.1 | 3.8 | 56.3 | 5.2 |
| 2 −7 4 | 1.6971 | 53.99 | 2 | 204.8 | 2.4 | 64.5 | 6.7 |
| −1 6 3 | 1.6932 | 54.12 | 2 | 197.9 | 2.2 | 62.8 | 6.3 |
| 2 −4 6 | 1.6580 | 55.37 | 2 | 181.9 | 1.8 | 58.0 | 5.2 |
| 5 −1 0 | 1.6456 | 55.82 | 2 | 258.7 | 3.5 | 57.1 | 4.9 |
| 5 −4 1 | 1.6400 | 56.03 | 2 | 150.4 | 1.2 | 54.9 | 4.5 |
| 5 −3 1 | 1.6390 | 56.07 | 2 | 179.3 | 1.7 | 61.2 | 5.6 |
| 2 1 −8 | 1.6301 | 56.40 | 2 | 210.6 | 2.3 | 66.1 | 6.5 |
| 2 −8 0 | 1.6145 | 57.00 | 2 | 248.0 | 3.1 | 63.9 | 6.0 |
| −4 6 4 | 1.6052 | 57.36 | 2 | 282.8 | 3.9 | 71.3 | 7.4 |
| 5 1 −5 | 1.5899 | 57.96 | 2 | 188.6 | 1.7 | 68.3 | 6.7 |
| 1 −1 7 | 1.5767 | 58.49 | 2 | 288.4 | 3.9 | 70.3 | 7.0 |
| 1 7 −1 | 1.5718 | 58.69 | 2 | 212.3 | 2.1 | 71.1 | 7.1 |
| 1 7 −5 | 1.5630 | 59.05 | 2 | 292.3 | 3.9 | 69.6 | 6.7 |
| 1 3 5 | 1.5608 | 59.15 | 2 | 244.7 | 2.8 | 75.5 | 7.9 |
| 4 2 1 | 1.5451 | 59.81 | 2 | 213.2 | 2.0 | 59.0 | 4.7 |
| 2 −8 4 | 1.5450 | 59.81 | 2 | 170.1 | 1.3 | 57.7 | 4.5 |
| 5 1 −1 | 1.5427 | 59.91 | 2 | 393.9 | 6.9 | 104.2 | 14.8 |
| 3 4 1 | 1.5247 | 60.69 | 2 | 155.9 | 1.1 | 59.8 | 4.8 |
| −5 6 4 | 1.5025 | 61.68 | 2 | 234.9 | 2.3 | 66.6 | 5.8 |
| 4 −6 4 | 1.4968 | 61.95 | 2 | 270.2 | 3.0 | 66.9 | 5.8 |

### Limits

As a test, six supercells were drawn from the harmonic phonons' own distribution of displacements, with zero-point motion. This is the rms force that the harmonic constants miss in them, as a share of the whole, at the first of 100, 300 and 600 K where it passes 40%. The test's supercell is smaller than the phonons', and has harmonic constants of its own. A large share need not shift an element's mean frequency much.

| T (K) | All atoms of S7 | Br | Rb | Sb |
| --- | --- | --- | --- | --- |
| 300 | 42% | 44% | 60% | 34% |

Texture, absorption, anomalous scattering and diffuse scattering are left out. In S7 42% of the rms force at 300 K isn't harmonic, so its values at that temperature and above are rough. No separate long-range electric term is added to the phonons, so the splitting of longitudinal from transverse optical modes is missing at Γ and rough near it.

## Local structure and the atoms' vibrations of polymorph S7

The phonons here are calculated in the learned interatomic potential that was used for the structure search.

Total scattering and X-ray absorption fine structure see distances between atoms, blurred by vibration. Neighbours tend to move together, so the blur is less than their separate motions would give. For two atoms joined by the unit vector d, the mean square relative displacement is σ² = d·U₁·d + d·U₂·d − 2⟨(d·u₁)(d·u₂)⟩, where U is an atom's own mean square displacement and the last term is summed over all the phonons with their phases.

### Polymorph S7

The phonons are the learned potential's, from a supercell of 1152 atoms and a mesh of 10×6×6 wave vectors. Distances are those of its static structure, with no thermal expansion.

#### Near contacts

Each row is a set of contacts that symmetry makes equal, in the first shell of its two elements. Two elements are listed if their shortest distance is within 1.25 times the larger of their nearest-neighbour distances. A shell ends at the widest gap in their distances that begins within 1.35 times the shortest. σ² is in Å². The last column is the share of the two atoms' separate motion at 300 K that their moving together removes.

| Pair | Length (Å) | In the primitive cell | σ² at 20 K | σ² at 100 K | σ² at 200 K | σ² at 300 K | σ² at 450 K | σ² at 600 K | Correlation |
| --- | --- | --- | --- | --- | --- | --- | --- | --- | --- |
| Br–Br | 2.303 | 1 | 0.0014 | 0.0014 | 0.0018 | 0.0023 | 0.0032 | 0.0041 | 98% |
| Br–Br | 2.307 | 1 | 0.0014 | 0.0014 | 0.0018 | 0.0023 | 0.0032 | 0.0041 | 97% |
| Rb–Br | 3.423 | 1 | 0.0049 | 0.0099 | 0.0184 | 0.0273 | 0.0406 | 0.0540 | 75% |
| Rb–Br | 3.489 | 1 | 0.0054 | 0.0115 | 0.0215 | 0.0319 | 0.0476 | 0.0633 | 67% |
| Rb–Br | 3.500 | 1 | 0.0054 | 0.0117 | 0.0220 | 0.0326 | 0.0486 | 0.0646 | 64% |
| Rb–Br | 3.518 | 1 | 0.0058 | 0.0135 | 0.0255 | 0.0379 | 0.0566 | 0.0753 | 61% |
| Rb–Br | 3.537 | 1 | 0.0059 | 0.0141 | 0.0267 | 0.0397 | 0.0593 | 0.0789 | 60% |
| Rb–Br | 3.540 | 1 | 0.0059 | 0.0138 | 0.0261 | 0.0387 | 0.0578 | 0.0770 | 64% |
| Rb–Br | 3.547 | 1 | 0.0060 | 0.0142 | 0.0270 | 0.0400 | 0.0598 | 0.0796 | 59% |
| Rb–Br | 3.571 | 1 | 0.0062 | 0.0149 | 0.0284 | 0.0422 | 0.0630 | 0.0839 | 57% |
| Rb–Br | 3.574 | 1 | 0.0067 | 0.0170 | 0.0326 | 0.0484 | 0.0724 | 0.0964 | 65% |
| Rb–Br | 3.578 | 1 | 0.0062 | 0.0150 | 0.0285 | 0.0424 | 0.0633 | 0.0843 | 61% |
| Rb–Br | 3.586 | 1 | 0.0063 | 0.0150 | 0.0286 | 0.0425 | 0.0635 | 0.0845 | 55% |
| Rb–Br | 3.624 | 1 | 0.0062 | 0.0148 | 0.0282 | 0.0420 | 0.0627 | 0.0834 | 46% |
| Rb–Br | 3.629 | 1 | 0.0064 | 0.0159 | 0.0303 | 0.0451 | 0.0673 | 0.0896 | 41% |
| Rb–Br | 3.649 | 1 | 0.0066 | 0.0165 | 0.0316 | 0.0471 | 0.0703 | 0.0936 | 44% |
| Rb–Br | 3.652 | 1 | 0.0072 | 0.0194 | 0.0374 | 0.0557 | 0.0834 | 0.1110 | 42% |
| Rb–Br | 3.652 | 1 | 0.0070 | 0.0179 | 0.0343 | 0.0511 | 0.0764 | 0.1017 | 46% |
| Rb–Br | 3.661 | 1 | 0.0065 | 0.0160 | 0.0307 | 0.0456 | 0.0681 | 0.0907 | 42% |
| Rb–Br | 3.679 | 1 | 0.0073 | 0.0197 | 0.0380 | 0.0567 | 0.0847 | 0.1128 | 42% |
| Rb–Br | 3.715 | 1 | 0.0074 | 0.0206 | 0.0398 | 0.0593 | 0.0887 | 0.1182 | 35% |
| Rb–Br | 3.737 | 1 | 0.0083 | 0.0239 | 0.0463 | 0.0691 | 0.1033 | 0.1376 | 36% |
| Rb–Br | 3.747 | 1 | 0.0089 | 0.0268 | 0.0522 | 0.0779 | 0.1165 | 0.1552 | 35% |
| Rb–Br | 3.755 | 1 | 0.0094 | 0.0288 | 0.0562 | 0.0839 | 0.1256 | 0.1673 | 36% |
| Rb–Br | 3.756 | 1 | 0.0106 | 0.0347 | 0.0679 | 0.1015 | 0.1519 | 0.2024 | 36% |
| Rb–Br | 3.773 | 1 | 0.0093 | 0.0282 | 0.0550 | 0.0821 | 0.1228 | 0.1637 | 24% |
| Rb–Br | 3.782 | 1 | 0.0101 | 0.0330 | 0.0646 | 0.0966 | 0.1446 | 0.1926 | 21% |
| Rb–Br | 3.799 | 1 | 0.0082 | 0.0237 | 0.0459 | 0.0685 | 0.1024 | 0.1364 | 25% |
| Rb–Br | 3.829 | 1 | 0.0079 | 0.0224 | 0.0433 | 0.0645 | 0.0965 | 0.1285 | 23% |
| Rb–Br | 3.853 | 1 | 0.0102 | 0.0330 | 0.0646 | 0.0965 | 0.1444 | 0.1924 | 12% |
| Rb–Br | 3.864 | 1 | 0.0129 | 0.0461 | 0.0908 | 0.1357 | 0.2033 | 0.2710 | 6% |
| Rb–Br | 3.903 | 1 | 0.0129 | 0.0455 | 0.0896 | 0.1340 | 0.2007 | 0.2675 | 9% |
| Sb–Br | 2.493 | 1 | 0.0014 | 0.0015 | 0.0020 | 0.0027 | 0.0038 | 0.0050 | 97% |
| Sb–Br | 2.497 | 1 | 0.0014 | 0.0015 | 0.0021 | 0.0028 | 0.0039 | 0.0051 | 96% |
| Sb–Br | 2.498 | 1 | 0.0014 | 0.0016 | 0.0021 | 0.0028 | 0.0040 | 0.0052 | 95% |
| Sb–Br | 2.498 | 1 | 0.0014 | 0.0015 | 0.0020 | 0.0027 | 0.0039 | 0.0051 | 98% |
| Sb–Br | 2.520 | 1 | 0.0015 | 0.0016 | 0.0022 | 0.0030 | 0.0043 | 0.0056 | 93% |
| Sb–Br | 2.525 | 1 | 0.0015 | 0.0017 | 0.0023 | 0.0031 | 0.0044 | 0.0058 | 95% |
| Sb–Br | 2.525 | 1 | 0.0015 | 0.0017 | 0.0023 | 0.0031 | 0.0044 | 0.0058 | 97% |
| Sb–Br | 2.531 | 1 | 0.0015 | 0.0017 | 0.0024 | 0.0032 | 0.0046 | 0.0060 | 94% |
| Sb–Br | 2.531 | 1 | 0.0015 | 0.0017 | 0.0023 | 0.0032 | 0.0045 | 0.0059 | 94% |
| Sb–Br | 2.534 | 1 | 0.0015 | 0.0017 | 0.0023 | 0.0031 | 0.0045 | 0.0059 | 96% |
| Sb–Br | 2.537 | 1 | 0.0016 | 0.0018 | 0.0025 | 0.0034 | 0.0048 | 0.0063 | 94% |
| Sb–Br | 2.539 | 1 | 0.0015 | 0.0017 | 0.0024 | 0.0032 | 0.0046 | 0.0061 | 94% |
| Sb–Br | 2.549 | 1 | 0.0016 | 0.0018 | 0.0025 | 0.0035 | 0.0050 | 0.0065 | 93% |
| Sb–Br | 2.551 | 1 | 0.0016 | 0.0018 | 0.0026 | 0.0035 | 0.0051 | 0.0067 | 94% |
| Sb–Br | 2.554 | 1 | 0.0016 | 0.0018 | 0.0025 | 0.0035 | 0.0050 | 0.0066 | 93% |
| Sb–Br | 2.563 | 1 | 0.0016 | 0.0018 | 0.0026 | 0.0036 | 0.0052 | 0.0068 | 92% |
| Sb–Br | 2.563 | 1 | 0.0016 | 0.0019 | 0.0027 | 0.0037 | 0.0053 | 0.0070 | 93% |
| Sb–Br | 2.564 | 1 | 0.0016 | 0.0018 | 0.0026 | 0.0036 | 0.0052 | 0.0068 | 93% |
| Sb–Br | 2.565 | 1 | 0.0017 | 0.0019 | 0.0027 | 0.0037 | 0.0054 | 0.0070 | 92% |
| Sb–Br | 2.565 | 1 | 0.0016 | 0.0018 | 0.0026 | 0.0036 | 0.0052 | 0.0068 | 92% |
| Sb–Br | 2.566 | 1 | 0.0016 | 0.0019 | 0.0027 | 0.0037 | 0.0053 | 0.0069 | 93% |
| Sb–Br | 2.572 | 1 | 0.0017 | 0.0019 | 0.0028 | 0.0039 | 0.0056 | 0.0073 | 92% |
| Sb–Br | 2.574 | 1 | 0.0017 | 0.0019 | 0.0028 | 0.0038 | 0.0055 | 0.0072 | 93% |
| Sb–Br | 2.575 | 1 | 0.0017 | 0.0019 | 0.0028 | 0.0039 | 0.0056 | 0.0073 | 94% |

Where a shell is narrow, a measurement sees its thermal σ² and the static variance of its lengths added together. By kind, and split at any gap of over 0.2 Å, these are:

| Pair | Contacts in the primitive cell | Mean length (Å) | Static variance (Å²) | Thermal σ² at 20 K (Å²) | At 300 K | Range of lengths (Å) | Range of σ² at 300 K |
| --- | --- | --- | --- | --- | --- | --- | --- |
| Br–Br | 2 | 2.305 | 0.0000 | 0.0014 | 0.0023 | 2.303 to 2.307 | 0.0023 to 0.0023 |
| Rb–Br | 30 | 3.664 | 0.0151 | 0.0076 | 0.0612 | 3.423 to 3.903 | 0.0273 to 0.1357 |
| Sb–Br | 24 | 2.541 | 0.0007 | 0.0016 | 0.0033 | 2.493 to 2.575 | 0.0027 to 0.0039 |

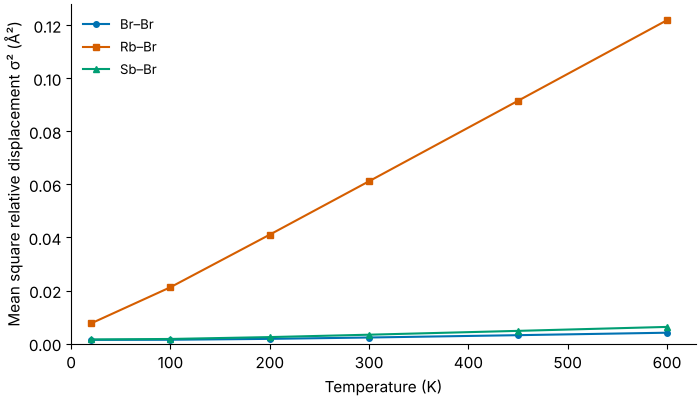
The mean σ² of each kind of near contact in S7. A stiff bond has a small value that rises slowly.

#### Pair distribution

Every pair within 13.5 Å adds a Gaussian of variance σ² at its distance. With ρᵢⱼ(r) the pairs of two elements per Å and per atom, each counted from both of its atoms, ρ the atoms per Å³ and w an element's weight, G(r) = Σ wᵢ·wⱼ·ρᵢⱼ(r)/(⟨w⟩²·r) − 4πr·ρ. Here ρ = 1/34.502. For X-rays w is taken as the atomic number, and for neutrons it is the natural element's scattering length in pymatgen's table. At 300 K, in 1/Å²:

| r (Å) | X-rays | neutrons |
| --- | --- | --- |
| 1.20 | −0.44 | −0.44 |
| 1.30 | −0.47 | −0.47 |
| 1.40 | −0.51 | −0.51 |
| 1.50 | −0.55 | −0.55 |
| 1.60 | −0.58 | −0.58 |
| 1.70 | −0.62 | −0.62 |
| 1.80 | −0.66 | −0.66 |
| 1.90 | −0.69 | −0.69 |
| 2.00 | −0.73 | −0.73 |
| 2.10 | −0.76 | −0.76 |
| 2.20 | −0.77 | −0.76 |
| 2.30 | −0.49 | −0.42 |
| 2.40 | −0.48 | −0.59 |
| 2.50 | 2.64 | 1.47 |
| 2.60 | 1.67 | 0.81 |
| 2.70 | −0.79 | −0.85 |
| 2.80 | −0.99 | −0.99 |
| 2.90 | −0.99 | −0.98 |
| 3.00 | −0.96 | −0.94 |
| 3.10 | −0.89 | −0.86 |
| 3.20 | −0.73 | −0.67 |
| 3.30 | −0.39 | −0.27 |
| 3.40 | 0.35 | 0.59 |
| 3.50 | 1.56 | 2.01 |
| 3.60 | 2.40 | 3.00 |
| 3.70 | 2.04 | 2.57 |
| 3.80 | 1.15 | 1.52 |
| 3.90 | 0.48 | 0.74 |
| 4.00 | 0.05 | 0.24 |
| 4.10 | −0.27 | −0.14 |
| 4.20 | −0.49 | −0.40 |
| 4.30 | −0.60 | −0.57 |
| 4.40 | −0.65 | −0.66 |
| 4.50 | −0.65 | −0.70 |
| 4.60 | −0.62 | −0.70 |
| 4.70 | −0.58 | −0.68 |
| 4.80 | −0.53 | −0.64 |
| 4.90 | −0.45 | −0.57 |
| 5.00 | −0.22 | −0.32 |
| 5.10 | 0.06 | 0.00 |
| 5.20 | −0.15 | −0.27 |
| 5.30 | −0.33 | −0.47 |
| 5.40 | −0.36 | −0.50 |
| 5.50 | −0.36 | −0.50 |
| 5.60 | −0.32 | −0.46 |
| 5.70 | −0.19 | −0.33 |
| 5.80 | 0.02 | −0.11 |
| 5.90 | 0.26 | 0.13 |
| 6.00 | 0.44 | 0.35 |
| 6.10 | 0.54 | 0.50 |
| 6.20 | 0.56 | 0.59 |
| 6.30 | 0.53 | 0.63 |
| 6.40 | 0.46 | 0.62 |
| 6.50 | 0.35 | 0.55 |
| 6.60 | 0.20 | 0.43 |
| 6.70 | 0.07 | 0.29 |
| 6.80 | −0.03 | 0.18 |
| 6.90 | −0.05 | 0.11 |
| 7.00 | −0.01 | 0.09 |
| 7.10 | 0.09 | 0.11 |
| 7.20 | 0.20 | 0.15 |
| 7.30 | 0.28 | 0.18 |
| 7.40 | 0.31 | 0.19 |
| 7.50 | 0.27 | 0.14 |
| 7.60 | 0.18 | 0.05 |
| 7.70 | 0.06 | −0.06 |
| 7.80 | −0.05 | −0.17 |
| 7.90 | −0.14 | −0.27 |
| 8.00 | −0.23 | −0.36 |

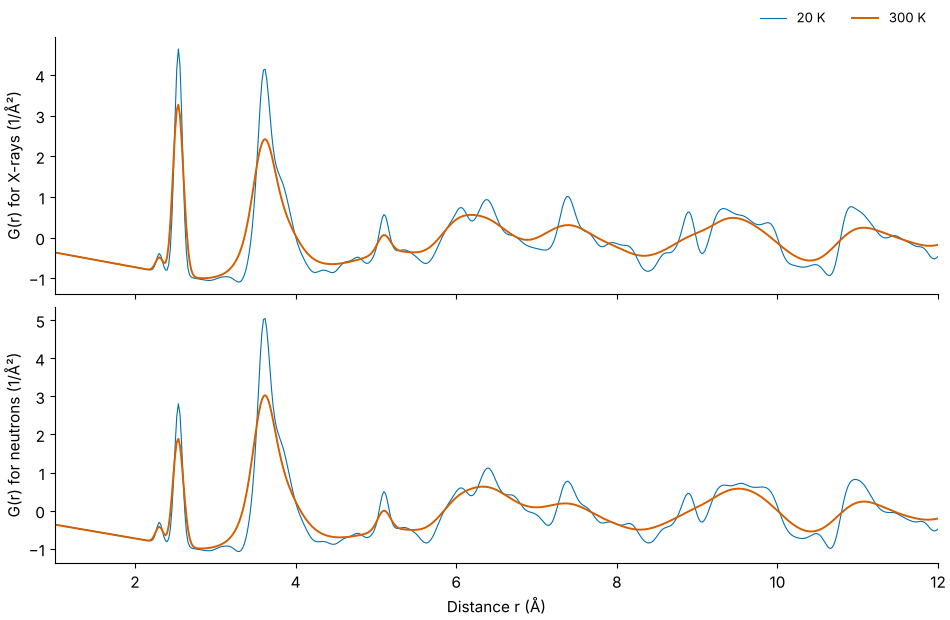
The reduced pair distribution function of S7 at 20 and 300 K, weighted for X-rays and for neutrons. The peaks' widths come from harmonic vibration alone, with no instrument's blur.

#### Kinetic energies and isotopes

An atom's kinetic energy K is half of its share of every mode's energy, and its mean force constant is its mass times its mean square angular frequency. K exceeds the classical 3kT/2 by an amount that, when hot, goes as the force constant over the mass, so among one element's sites the stiffest draws the heavy isotopes most. Modes too soft to count elsewhere are given their classical energy here. For a nominal isotope one unit heavier than the element's mean mass m, whether or not it has one, ln β = (K/kT − 3/2)/(m + 1), to first order in the mass. For the first site below at 300 K that is (39.928/25.852 − 1.5)/(79.90 + 1) = 0.55×10⁻³. Between two phases at equilibrium the difference of their 1000 ln β is the vibrational part of the fractionation, per thousand. In the heaviest elements the nucleus's size matters more.

| Element | Atoms | Nearest neighbour (Å) | K at 20 K (meV) | K at 300 K | K at 600 K | Force constant (N/m) | 1000 ln β at 300 K | At 600 K |
| --- | --- | --- | --- | --- | --- | --- | --- | --- |
| Br | 1 | 2.537 | 10.115 | 39.928 | 78.137 | 74 | 0.55 | 0.14 |
| Br | 1 | 2.534 | 10.080 | 39.974 | 78.161 | 77 | 0.57 | 0.14 |
| Br | 1 | 2.575 | 10.050 | 39.859 | 78.101 | 69 | 0.52 | 0.13 |
| Br | 1 | 2.531 | 10.086 | 39.937 | 78.142 | 74 | 0.55 | 0.14 |
| Br | 1 | 2.549 | 9.975 | 39.906 | 78.126 | 72 | 0.54 | 0.14 |
| Br | 1 | 2.520 | 10.400 | 40.014 | 78.181 | 79 | 0.59 | 0.15 |
| Br | 1 | 2.525 | 9.034 | 39.834 | 78.090 | 68 | 0.50 | 0.13 |
| Br | 1 | 2.531 | 10.138 | 39.958 | 78.152 | 76 | 0.56 | 0.14 |
| Br | 1 | 2.566 | 10.411 | 39.940 | 78.142 | 75 | 0.56 | 0.14 |
| Br | 1 | 2.493 | 8.903 | 39.888 | 78.119 | 72 | 0.53 | 0.13 |
| Br | 1 | 2.498 | 10.156 | 40.004 | 78.176 | 79 | 0.59 | 0.15 |
| Br | 1 | 2.574 | 9.877 | 39.854 | 78.099 | 69 | 0.51 | 0.13 |
| Br | 1 | 2.572 | 9.646 | 39.808 | 78.075 | 66 | 0.49 | 0.12 |
| Br | 1 | 2.563 | 10.217 | 39.925 | 78.135 | 74 | 0.55 | 0.14 |
| Br | 1 | 2.303 | 8.895 | 40.082 | 78.223 | 85 | 0.62 | 0.16 |
| Br | 1 | 2.554 | 9.917 | 39.882 | 78.113 | 71 | 0.53 | 0.13 |
| Br | 1 | 2.497 | 9.410 | 39.946 | 78.148 | 75 | 0.56 | 0.14 |
| Br | 1 | 2.303 | 9.617 | 40.126 | 78.244 | 88 | 0.64 | 0.16 |
| Br | 1 | 2.525 | 8.544 | 39.754 | 78.050 | 63 | 0.47 | 0.12 |
| Br | 1 | 2.498 | 8.968 | 39.893 | 78.122 | 72 | 0.53 | 0.14 |
| Br | 1 | 2.539 | 10.318 | 39.976 | 78.161 | 77 | 0.57 | 0.14 |
| Br | 1 | 2.565 | 10.524 | 39.935 | 78.140 | 74 | 0.55 | 0.14 |
| Br | 1 | 2.551 | 9.996 | 39.896 | 78.120 | 72 | 0.53 | 0.13 |
| Br | 1 | 2.565 | 10.372 | 39.941 | 78.143 | 75 | 0.56 | 0.14 |
| Br | 1 | 2.563 | 9.762 | 39.839 | 78.091 | 68 | 0.51 | 0.13 |
| Br | 1 | 2.307 | 9.278 | 40.109 | 78.236 | 87 | 0.64 | 0.16 |
| Br | 1 | 2.564 | 10.424 | 39.943 | 78.144 | 75 | 0.56 | 0.14 |
| Br | 1 | 2.307 | 9.687 | 40.119 | 78.241 | 87 | 0.64 | 0.16 |
| Rb | 1 | 3.489 | 5.682 | 39.059 | 77.697 | 19 | 0.13 | 0.03 |
| Rb | 1 | 3.423 | 5.256 | 39.023 | 77.679 | 17 | 0.11 | 0.03 |
| Rb | 1 | 3.500 | 5.246 | 39.016 | 77.675 | 16 | 0.11 | 0.03 |
| Sb | 1 | 2.531 | 16.083 | 41.489 | 78.933 | 267 | 0.85 | 0.22 |
| Sb | 1 | 2.493 | 11.990 | 40.574 | 78.467 | 177 | 0.57 | 0.14 |
| Sb | 1 | 2.498 | 16.150 | 41.512 | 78.945 | 270 | 0.86 | 0.22 |
| Sb | 1 | 2.531 | 16.107 | 41.501 | 78.939 | 268 | 0.86 | 0.22 |
| Sb | 1 | 2.497 | 12.100 | 40.639 | 78.501 | 183 | 0.59 | 0.15 |

### Limits

As a test, six supercells were drawn from the harmonic phonons' own distribution of displacements, with zero-point motion. This is the rms force that the harmonic constants miss in them, as a share of the whole, at the first of 100, 300 and 600 K where it passes 40%. The test's supercell is smaller than the phonons', and has harmonic constants of its own. A large share need not shift an element's mean frequency much.

| T (K) | All atoms of S7 | Br | Rb | Sb |
| --- | --- | --- | --- | --- |
| 300 | 42% | 44% | 60% | 34% |

The motion is harmonic, so the peaks are symmetric. These values have no error bar of their own. In S7 42% of the rms force at 300 K isn't harmonic, so its values at that temperature and above are rough. No separate long-range electric term is added to the phonons, so the splitting of longitudinal from transverse optical modes is missing at Γ and rough near it.

## Optical properties of Rb3Sb5Br28 in polymorph S7

It is one ordered structure, in space group P1.

#### Set-up

The cell has 36 atoms, and these vectors in Å, which fix the axes x, y and z and all fractional coordinates: a₁ = (8.9099, 0.0127, -0.0214); a₂ = (-4.0612, 12.2883, 0.0523); a₃ = (-4.3138, -3.9923, 11.5145). The ground state is that of r²SCAN+rVV10 in VASP, at 600 eV on a 2×2×2 mesh, with 298 valence electrons.

```
       N       E                     dE             d eps       ncg     rms          rms(c)
DAV:   1    -0.566413919293E+03   -0.56641E+03   -0.10539E+01  4768   0.304E+01    0.637E+01
DAV:   2    -0.566355612056E+03    0.58307E-01   -0.13212E+00  5128   0.127E+01    0.400E+01
DAV:   3    -0.566324356092E+03    0.31256E-01   -0.51389E-01  5192   0.660E+00    0.913E+00
DAV:   4    -0.566318500119E+03    0.58560E-02   -0.15542E-01  5304   0.379E+00    0.339E+00
DAV:   5    -0.566320601935E+03   -0.21018E-02   -0.36808E-02  5840   0.825E-01    0.217E+00
DAV:   6    -0.566321093488E+03   -0.49155E-03   -0.83159E-03  5816   0.307E-01    0.213E+00
DAV:   7    -0.566320132974E+03    0.96051E-03   -0.55648E-03  5552   0.346E-01    0.175E+00
DAV:   8    -0.566320224412E+03   -0.91438E-04   -0.26237E-03  5528   0.184E-01    0.717E-01
DAV:   9    -0.566320242320E+03   -0.17908E-04   -0.88938E-04  5568   0.110E-01    0.411E-01
DAV:  10    -0.566320269646E+03   -0.27325E-04   -0.50006E-04  5520   0.695E-02    0.825E-02
DAV:  11    -0.566320285086E+03   -0.15440E-04   -0.17251E-04  3320   0.380E-02    0.567E-02
DAV:  12    -0.566320288648E+03   -0.35623E-05   -0.77699E-05  2584   0.673E-02
   1 F= -.56632029E+03 E0= -.56632029E+03  d E =-.666849E-15
```

Its density was then held while many empty bands were found on other meshes. ε₂ is the sum of the squared dipoles of all the vertical transitions at each energy, integrated by tetrahedra, and ε₁ follows from it by the Kramers–Kronig relation. This treats electrons and holes as independent, so it has no excitons, no local fields and no transitions that need a phonon. These are the optical run's main settings.

```
ENCUT = 600
NBANDS = 497
ISMEAR = -5
SIGMA = 0.03
METAGGA = R2SCAN
LUSE_VDW = True
BPARAM = 11.95
CPARAM = 0.0093
ICHARG = 11
LOPTICS = True
OMEGAMAX = 120
NEDOS = 12001
CSHIFT = 1e-06
```

#### Convergence

On the 2×2×2 mesh VASP's real part begins with the static tensor:

```
  frequency dependent      REAL DIELECTRIC FUNCTION (independent particle, no local field effects) density-density
     E(ev)        X           Y           Z          XY          YZ          ZX
    0.000000    5.369559    4.711489    5.037735   -0.078110    0.111367    0.279433
```

On the 4×2×2 mesh VASP's real part begins with the static tensor:

```
  frequency dependent      REAL DIELECTRIC FUNCTION (independent particle, no local field effects) density-density
     E(ev)        X           Y           Z          XY          YZ          ZX
    0.000000    5.297939    4.717922    5.027798   -0.075443    0.113037    0.272866
```

| Mesh | Distinct points | Bands | Complete to (eV) | Least direct gap (eV) | ε₁(0) along x | Along y | Along z | Mean |
| --- | --- | --- | --- | --- | --- | --- | --- | --- |
| 2×2×2 | 8 | 512 | 24.9 | 0.943 | 5.370 | 4.712 | 5.038 | 5.040 |
| 4×2×2 | 12 | 512 | 24.83 | 0.943 | 5.298 | 4.718 | 5.028 | 5.015 |

A run is complete up to its top band's lowest level, measured from the valence top. VASP rounds the number of bands up to suit its processors, so two meshes can have unlike numbers. The finer mesh is the one used from here on. As a check, the static limit was also summed directly from the dipoles at the mesh's points, as ε = 1 + (8π e²/V) Σ w r²/ΔE, where r² is the squared dipole as a mean over x, y and z, with e² = 14.400 eV Å, V = 1261.66 Å³ and w each point's weight with its spins. That gives 5.020, against 5.015 from VASP. Up to 22 eV, where both runs are complete, this sum is 5.024 on the coarser mesh and 4.980 on the finer. The table shows how this sum and the oscillator strengths build up with the transitions' energy.

| Up to (eV) | ε₁(0) so far | Electrons' worth of strength |
| --- | --- | --- |
| 1 | 1.020 | 0.02 |
| 2 | 1.701 | 1.54 |
| 3 | 2.006 | 3.12 |
| 4 | 2.349 | 7.00 |
| 5 | 2.674 | 13.00 |
| 6 | 3.162 | 26.56 |
| 7 | 3.496 | 39.51 |
| 8 | 3.717 | 50.63 |
| 10 | 4.161 | 84.09 |
| 12 | 4.512 | 122.55 |
| 14 | 4.727 | 155.31 |
| 16 | 4.831 | 176.36 |
| 18 | 4.903 | 195.53 |
| 20 | 4.953 | 211.87 |
| 22 | 4.980 | 222.82 |
| 24 | 4.996 | 230.45 |
| 26 | 5.006 | 236.01 |
| 28 | 5.010 | 238.48 |
| 30 | 5.011 | 239.59 |
| all | 5.020 | 255.24 |

A complete set of bands would give about the cell's 298 electrons, so 43 are missing, all in transitions above 24.83 eV. One electron's strength at the energy ΔE adds (4π e² ħ²/mV)/ΔE² = 1.09 eV²/ΔE² to the static permittivity. So the permittivity here is too low, by at most 43 × 1.09/24.83² = 0.08, and by less as far as those transitions lie higher.

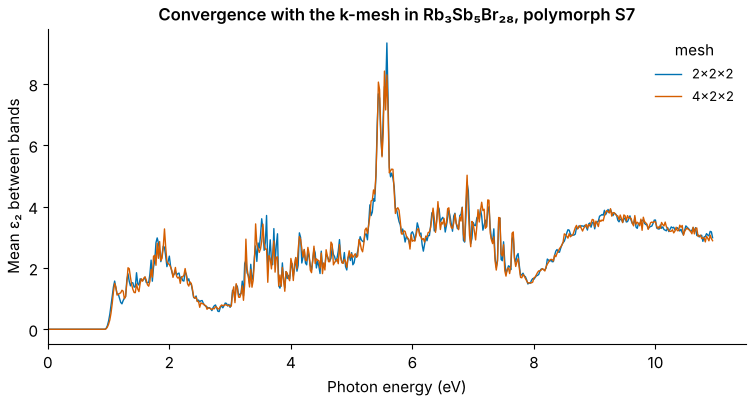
The mean ε₂ of transitions between bands on each k-mesh, as calculated, with no shift and no further smoothing.

#### The gap

The band edges were sought on the finer mesh and in a further run at the held density, at Γ and at the band edges' own points. These are VASP's levels in eV round the gap, where the edges and the least direct gap lie.

```
 k-point     6 :       0.5000    0.5000    0.0000
  band No.  band energies     occupation
    148      -0.4989      2.00000
    149      -0.3090      2.00000
    150       0.7771      0.00000
    151       0.8631      0.00000
 k-point     1 :       0.0000    0.0000    0.0000
  band No.  band energies     occupation
    148      -0.5156      2.00000
    149      -0.4429      2.00000
    150       0.5001      0.00000
    151       0.9632      0.00000
```

So r²SCAN+rVV10 has the valence top at (0.5, 0.5, 0) and the conduction bottom at Γ, and its gap is 0.5001 − (-0.3090) = 0.809 eV. The least direct gap is 0.943 eV, at Γ.

A semilocal functional tends to make gaps too narrow, so the levels were calculated again in the hybrid HSE06. A gap needs fewer k-points than a spectrum does. It was run at 500 eV on a 3×2×2 mesh, with the band edges' own points added at no weight where the mesh lacks them. r²SCAN was run first with the same settings and no rVV10, to give the starting orbitals and a gap to compare with.

```
 k-point     4 :       0.3333    0.5000    0.0000
  band No.  band energies     occupation
    148      -0.4772      2.00000
    149      -0.3407      2.00000
    150       0.7734      0.00000
    151       0.8596      0.00000
 k-point     1 :       0.0000    0.0000    0.0000
  band No.  band energies     occupation
    148      -0.5064      2.00000
    149      -0.4348      2.00000
    150       0.5140      0.00000
    151       0.9711      0.00000
```

Its gap is 0.5140 − (-0.3407) = 0.855 eV, and its least direct gap among these few points 0.949 eV. The hybrid then took these settings and cycles.

```
ENCUT = 500
NBANDS = 160
GGA = PE
LHFCALC = True
HFSCREEN = 0.20787
PRECFOCK = Fast
```

```
       N       E                     dE             d eps       ncg     rms          rms(c)
DAV:   1    -0.123196147515E+03   -0.12320E+03   -0.53066E+00  3968   0.126E+01    0.355E+00
DAV:   2    -0.123280171861E+03   -0.84024E-01   -0.61635E-01  4600   0.573E+00    0.934E+00
DAV:   3    -0.123284933838E+03   -0.47620E-02   -0.52157E-02  4208   0.114E+00    0.671E+00
DAV:   4    -0.123284400720E+03    0.53312E-03   -0.79063E-03  2528   0.504E-01    0.558E+00
DAV:   5    -0.123284325331E+03    0.75389E-04   -0.73081E-03  2736   0.432E-01    0.416E+00
DAV:   6    -0.123284415417E+03   -0.90086E-04   -0.19092E-03  1712   0.509E-01    0.312E+00
DAV:   7    -0.123284475223E+03   -0.59806E-04   -0.10400E-03  1504   0.420E-01
   1 F= -.12328448E+03 E0= -.12328448E+03  d E =-.344691E-22
```

These are its levels at every point that was run.

```
 k-point     1 :       0.0000    0.0000    0.0000
  band No.  band energies     occupation
    148      -0.9626      2.00000
    149      -0.8956      2.00000
    150       0.7032      0.00000
    151       1.2070      0.00000
 k-point     2 :       0.3333    0.0000    0.0000
  band No.  band energies     occupation
    148      -0.9143      2.00000
    149      -0.8287      2.00000
    150       0.9088      0.00000
    151       1.1255      0.00000
 k-point     3 :       0.0000    0.5000    0.0000
  band No.  band energies     occupation
    148      -0.9957      2.00000
    149      -0.8810      2.00000
    150       0.9532      0.00000
    151       1.0200      0.00000
 k-point     4 :       0.3333    0.5000    0.0000
  band No.  band energies     occupation
    148      -0.9390      2.00000
    149      -0.8167      2.00000
    150       0.9754      0.00000
    151       1.0864      0.00000
 k-point     5 :       0.0000    0.0000    0.5000
  band No.  band energies     occupation
    148      -0.9972      2.00000
    149      -0.9053      2.00000
    150       0.7653      0.00000
    151       1.1869      0.00000
 k-point     6 :       0.3333    0.0000    0.5000
  band No.  band energies     occupation
    148      -0.9051      2.00000
    149      -0.8254      2.00000
    150       0.9151      0.00000
    151       1.1167      0.00000
 k-point     7 :       0.0000    0.5000    0.5000
  band No.  band energies     occupation
    148      -0.9732      2.00000
    149      -0.8993      2.00000
    150       0.9933      0.00000
    151       1.0451      0.00000
 k-point     8 :       0.3333    0.5000    0.5000
  band No.  band energies     occupation
    148      -0.9191      2.00000
    149      -0.8263      2.00000
    150       0.9678      0.00000
    151       1.0842      0.00000
```

The valence top lies at (0.333, 0.5, 0) and the conduction bottom at Γ, so the gap is 0.7032 − (-0.8167) = 1.520 eV. Among these points the least direct gap is 1.599 eV, at Γ. At the same settings the hybrid thus changes the gap by +0.665 eV. Those settings, with no rVV10, a lower cutoff and fewer points, take the gap from r²SCAN+rVV10's 0.809 to 0.855 eV, which no error bar here covers. Against the gap of the spectrum's own bands, HSE06's lies 1.5199 − 0.8091 = 0.7108 eV higher. Moving all their empty levels up by that puts their least direct gap at 0.943 + 0.711 = 1.65 eV.

For an error bar both were run again on a 2×1×2 mesh. First r²SCAN, then HSE06:

```
 k-point     4 :       0.5000    0.0000    0.5000
  band No.  band energies     occupation
    148      -0.4285      2.00000
    149      -0.3052      2.00000
    150       0.7966      0.00000
    151       0.8294      0.00000
 k-point     1 :       0.0000    0.0000    0.0000
  band No.  band energies     occupation
    148      -0.5079      2.00000
    149      -0.4370      2.00000
    150       0.5149      0.00000
    151       0.9721      0.00000
```

```
 k-point     4 :       0.5000    0.0000    0.5000
  band No.  band energies     occupation
    148      -0.8845      2.00000
    149      -0.7799      2.00000
    150       1.0179      0.00000
    151       1.0471      0.00000
 k-point     1 :       0.0000    0.0000    0.0000
  band No.  band energies     occupation
    148      -0.9631      2.00000
    149      -0.8969      2.00000
    150       0.7067      0.00000
    151       1.2085      0.00000
```

Here the gaps are 0.5149 − (-0.3052) = 0.820 eV and 0.7067 − (-0.7799) = 1.487 eV, so the hybrid's change is +0.666 eV. HSE06's gaps on the two meshes differ by |1.5199 − 1.4866| = 0.0333 eV.

Heavy atoms' orbitals make up part of the band edges, so r²SCAN was also run with spinors and spin–orbit coupling, self-consistently on a 2×1×1 mesh with the band edges' own points added. These are the edges without the coupling, and then with it, where each level holds one electron.

```
 k-point     2 :       0.5000    0.0000    0.0000
  band No.  band energies     occupation
    148      -0.5764      2.00000
    149      -0.4259      2.00000
    150       0.6763      0.00000
    151       0.7121      0.00000
 k-point     1 :       0.0000    0.0000    0.0000
  band No.  band energies     occupation
    148      -0.6191      2.00000
    149      -0.5457      2.00000
    150       0.3930      0.00000
    151       0.8500      0.00000
```

```
 k-point     2 :       0.5000    0.0000    0.0000
  band No.  band energies     occupation
    295      -0.6025      1.00000
    296      -0.6025      1.00000
    297      -0.3405      1.00000
    298      -0.3404      1.00000
    299       0.7042      0.00000
    300       0.7042      0.00000
    301       0.7397      0.00000
    302       0.7397      0.00000
 k-point     1 :       0.0000    0.0000    0.0000
  band No.  band energies     occupation
    295      -0.6280      1.00000
    296      -0.6280      1.00000
    297      -0.4306      1.00000
    298      -0.4306      1.00000
    299       0.4244      0.00000
    300       0.4244      0.00000
    301       0.8759      0.00000
    302       0.8759      0.00000
```

The gap goes from 0.3930 − (-0.4259) = 0.819 eV to 0.4244 − (-0.3404) = 0.765 eV, a change of -0.054 eV. Added to HSE06's gap, that gives 1.47 eV. The spectrum below leaves the coupling out.

#### Which transitions are allowed

A transition's oscillator strength along an axis is f = ΔE |r|² / (ħ²/2m), with r the dipole between its two states, read from VASP's file WAVEDER. It is added up over degenerate levels, for one spin. ħ²/2m is 3.810 eV Å². Here and below, physical constants are CODATA's. V1 is the highest filled band and C1 the lowest empty one. Here a transition counts as allowed if f reaches 0.05 along some axis, as forbidden if it stays under 0.001, and as weak in between. These are the lowest at the points of the further run, among those from at most the 11 highest filled bands to at most the 7 lowest empty ones, with r²SCAN+rVV10's own energies.

At Γ:

| ΔE (eV) | From | To | r² along x, y, z (Å²) | f along x | f along y | f along z | Kind |
| --- | --- | --- | --- | --- | --- | --- | --- |
| 0.943 | V1 (Br p 98%) | C1 (Br p 68% and Sb s 27%) | 0.2755, 0.1609, 1.1064 | 0.0682 | 0.0398 | 0.2738 | allowed |
| 1.016 | V2 (Br p 97%) | C1 (Br p 68% and Sb s 27%) | 0.1897, 0.0263, 0.0570 | 0.0506 | 0.0070 | 0.0152 | allowed |
| 1.115 | V3 (Br p 94%) | C1 (Br p 68% and Sb s 27%) | 0.1231, 0.0000, 0.0003 | 0.0360 | 0.0000 | 0.0001 | weak |
| 1.142 | V4 (Br p 98%) | C1 (Br p 68% and Sb s 27%) | 0.0135, 0.0172, 0.4474 | 0.0040 | 0.0051 | 0.1341 | allowed |
| 1.200 | V5 (Br p 93%) | C1 (Br p 68% and Sb s 27%) | 0.0097, 0.0013, 0.0002 | 0.0031 | 0.0004 | 0.0001 | weak |
| 1.260 | V6 (Br p 98%) | C1 (Br p 68% and Sb s 27%) | 0.0005, 0.2064, 0.1870 | 0.0001 | 0.0683 | 0.0618 | allowed |
| 1.323 | V7 (Br p 93%) | C1 (Br p 68% and Sb s 27%) | 0.2401, 0.0427, 0.1047 | 0.0834 | 0.0148 | 0.0364 | allowed |
| 1.337 | V8 (Br p 98%) | C1 (Br p 68% and Sb s 27%) | 0.0000, 0.4570, 0.1556 | 0.0000 | 0.1603 | 0.0546 | allowed |
| 1.406 | V1 (Br p 98%) | C2 (Br p 72% and Sb s 26%) | 0.1605, 0.1511, 0.0425 | 0.0592 | 0.0558 | 0.0157 | allowed |
| 1.407 | V9 (Br p 95%) | C1 (Br p 68% and Sb s 27%) | 0.8034, 0.0181, 0.0469 | 0.2967 | 0.0067 | 0.0173 | allowed |
| 1.479 | V2 (Br p 97%) | C2 (Br p 72% and Sb s 26%) | 0.0171, 0.0000, 0.2074 | 0.0066 | 0.0000 | 0.0805 | allowed |
| 1.491 | V10 (Br p 98%) | C1 (Br p 68% and Sb s 27%) | 0.1545, 0.1882, 0.0267 | 0.0605 | 0.0737 | 0.0104 | allowed |

At (0.333, 0.5, 0):

| ΔE (eV) | From | To | r² along x, y, z (Å²) | f along x | f along y | f along z | Kind |
| --- | --- | --- | --- | --- | --- | --- | --- |
| 1.112 | V1 (Br p 98%) | C1 (Br p 72% and Sb s 25%) | 0.0535, 0.0030, 0.1598 | 0.0156 | 0.0009 | 0.0466 | weak |
| 1.199 | V1 (Br p 98%) | C2 (Br p 71% and Sb s 26%) | 0.0599, 0.0539, 0.0754 | 0.0188 | 0.0170 | 0.0237 | weak |
| 1.250 | V2 (Br p 97%) | C1 (Br p 72% and Sb s 25%) | 0.1228, 0.0637, 0.1215 | 0.0403 | 0.0209 | 0.0399 | weak |
| 1.337 | V2 (Br p 97%) | C2 (Br p 71% and Sb s 26%) | 0.1031, 0.0780, 0.1132 | 0.0362 | 0.0274 | 0.0397 | weak |
| 1.380 | V3 (Br p 98%) | C1 (Br p 72% and Sb s 25%) | 0.0179, 0.0173, 0.0045 | 0.0065 | 0.0063 | 0.0016 | weak |
| 1.402 | V1 (Br p 98%) | C3 (Br p 70% and Sb s 26%) | 0.1014, 0.0061, 0.0455 | 0.0373 | 0.0022 | 0.0167 | weak |
| 1.460 | V4 (Br p 95%) | C1 (Br p 72% and Sb s 25%) | 0.0106, 0.0025, 0.2526 | 0.0040 | 0.0009 | 0.0968 | allowed |
| 1.467 | V3 (Br p 98%) | C2 (Br p 71% and Sb s 26%) | 0.0251, 0.0003, 0.0038 | 0.0097 | 0.0001 | 0.0015 | weak |
| 1.485 | V5 (Br p 92%) | C1 (Br p 72% and Sb s 25%) | 0.0004, 0.0070, 0.1837 | 0.0002 | 0.0027 | 0.0716 | allowed |
| 1.539 | V2 (Br p 97%) | C3 (Br p 70% and Sb s 26%) | 0.0439, 0.0159, 0.0014 | 0.0177 | 0.0064 | 0.0006 | weak |
| 1.547 | V4 (Br p 95%) | C2 (Br p 71% and Sb s 26%) | 0.0068, 0.0043, 0.0559 | 0.0027 | 0.0018 | 0.0227 | weak |
| 1.556 | V6 (Br p 96%) | C1 (Br p 72% and Sb s 25%) | 0.0020, 0.0066, 0.0029 | 0.0008 | 0.0027 | 0.0012 | weak |

The lowest transition, at Γ, goes from Br p 98% to Br p 68% and Sb s 27%. It is allowed, with f = 0.274 along z.

#### The spectrum

These are rows of VASP's imaginary part, every 0.1 eV and then every 0.5, on the 4×2×2 mesh, from just under the gap, before any shift.

```
  frequency dependent IMAGINARY DIELECTRIC FUNCTION (independent particle, no local field effects) density-density
     E(ev)      X         Y         Z        XY        YZ        ZX
    0.700000    0.000000    0.000000    0.000000    0.000000    0.000000    0.000000
    0.800000    0.000000    0.000000    0.000000    0.000000    0.000000    0.000000
    0.900000    0.000000    0.000000    0.000000    0.000000    0.000000    0.000000
    1.000000    0.142553    0.068234    0.276283   -0.091954   -0.101812    0.153621
    1.100000    1.375962    0.550708    2.607740   -0.647134   -0.085369    0.978227
    1.200000    1.217141    0.507554    1.835786   -0.575494   -0.273206    0.847382
    1.300000    1.791377    0.825009    1.952753   -0.870795   -0.445386    1.128092
    1.400000    1.325859    0.901402    1.667114   -0.450394    0.215004    0.186609
    1.500000    1.157201    0.757348    1.732077   -0.310713    0.336142    0.015459
    1.600000    1.958198    1.403124    1.799750   -0.525048    0.218789    0.293910
    1.700000    1.853847    2.091453    1.830009   -0.528362    0.100305    0.327119
    1.800000    2.964504    2.699053    3.254026   -0.528409   -1.058526    0.092723
    1.900000    2.567312    2.566663    2.362766   -1.032109    0.363734   -0.055825
    2.000000    2.028715    1.872953    2.372427   -0.233229    0.217483   -0.051489
    2.100000    2.618921    2.257354    2.044731    0.654708    0.018839   -0.035832
    2.200000    2.150260    2.018631    1.252723    0.058730    0.195741   -0.113937
    2.300000    1.334959    1.611858    1.400512    0.008207   -0.045861   -0.149153
    2.400000    1.082357    1.208531    0.853715   -0.086973   -0.135297   -0.138956
    2.500000    0.808886    0.679768    0.463855    0.071414   -0.037702   -0.121642
    2.600000    0.813873    0.838821    0.673298    0.244005   -0.031218   -0.028906
    2.700000    0.825891    0.630117    0.424913    0.080220    0.034666   -0.018170
    2.800000    0.989082    0.500886    0.507180   -0.027622    0.048906   -0.088259
    2.900000    1.250270    0.541338    0.554663    0.012425    0.090169   -0.067529
    3.000000    1.266670    0.437646    0.483220   -0.101050    0.068958   -0.148057
    3.100000    2.154393    1.104993    0.720368    0.446018    0.384070    0.238530
    3.200000    2.786583    0.918852    0.993779    0.359040    0.395053    0.330441
    3.300000    3.300490    1.090804    1.011926    0.260453    0.486872    0.271112
    3.400000    4.088303    1.407795    1.307827    0.862362    0.937162    0.816254
    3.500000    4.226133    1.712850    1.279273    1.145449    1.098423    0.910597
    3.600000    4.560157    2.514804    1.831192    2.079029    1.752890    1.585256
    3.700000    3.580194    1.942041    1.251946    1.448937    1.209911    0.962947
    3.800000    2.310348    0.718974    0.872011    0.372003    0.382762    0.264113
    3.900000    2.281346    0.900214    0.885723    0.497747    0.393416    0.252569
    4.000000    3.472891    2.074787    1.991422    0.989468    0.128086    0.377401
    4.100000    2.121477    1.302665    1.435322    0.041923   -0.215239    0.257750
    4.200000    2.516394    2.003643    1.669675    0.035841   -0.082835   -0.531735
    4.300000    2.256683    2.882894    1.987357   -0.322940    0.280278   -0.010065
    4.400000    2.210893    1.870656    2.362374    0.331653    0.326744    0.082103
    4.500000    2.412671    2.039238    3.442465    0.063639   -0.112594    0.284450
    4.600000    2.174485    1.963602    3.467817   -0.099010   -0.454067    0.352896
    4.700000    1.578069    1.931083    2.511467    0.214497   -0.201621   -0.054678
    4.800000    3.289958    3.307955    2.573261   -1.127371   -0.383134    0.750856
    4.900000    1.799645    2.299015    2.454456   -0.184606   -0.174503    0.164479
    5.000000    2.019352    2.835785    2.778013    0.108807    0.282087    0.144500
    5.100000    2.103605    2.210453    2.752443   -0.042643    0.255949    0.175851
    5.200000    2.269524    2.453149    3.515293    0.284146   -0.036753    0.238271
    5.300000    3.252651    3.981685    3.674335    0.069027    0.020913    0.406586
    5.400000    4.464039    5.699993    4.856144    0.664285    0.266940   -0.003329
    5.500000    4.941816    4.672184    6.916620    0.252673   -0.403151   -0.488186
    5.600000    9.252411    5.016919    6.952302   -1.438342   -0.704794    0.068729
    5.700000    4.092013    5.460526    4.151042   -0.088712    0.153110    0.007039
    5.800000    3.457846    4.016442    3.278332   -0.566002   -0.004475    0.271498
    5.900000    2.708683    3.351443    3.050713   -0.110238    0.125898   -0.205401
    6.000000    2.740799    2.793932    2.631982    0.114803    0.287859   -0.093636
    6.100000    2.774147    4.279872    2.701491    0.222674    0.007809   -0.028770
    6.200000    2.445816    3.119237    2.884846    0.195516   -0.172816    0.124804
    6.300000    3.413587    3.501752    2.733051   -0.324341   -0.233897    0.142830
    6.400000    4.025707    3.598236    2.728570   -0.101306    0.165159    0.010606
    6.500000    3.541392    3.694110    2.832988   -0.621003   -0.297831    0.052739
    6.600000    4.788783    3.993392    3.245462    0.164563   -0.246760    0.048012
    6.700000    3.753852    4.293033    3.514095    0.259162   -0.036278    0.014099
    6.800000    3.253483    3.364308    3.123149    0.249201    0.603440    0.449142
    6.900000    4.884338    2.588989    8.861801    0.045250    0.021029    3.284349
    7.000000    3.594667    2.913601    3.365797    0.336578    0.225177    0.178430
    7.100000    4.280845    2.884359    2.989377    0.712063    0.074898   -0.374652
    7.200000    4.098213    2.686176    3.279418    0.545560    0.155127   -0.744127
    7.300000    3.655403    2.365420    2.756451   -0.056059    0.380080    0.119832
    7.400000    2.136284    2.150495    2.000523   -0.043631    0.112746   -0.002774
    7.500000    2.012838    4.485207    2.364790   -0.716284   -0.398120    0.310194
    7.600000    1.679803    2.109495    1.651394    0.055871    0.052971   -0.130747
    7.700000    1.894511    2.154758    2.032297    0.182382    0.218589    0.144490
    7.800000    1.829282    1.621642    1.545248    0.096183   -0.016249    0.183907
    7.900000    1.839671    1.371146    1.308209    0.107051   -0.002117    0.115222
    8.000000    2.001891    1.766996    1.389570   -0.118904    0.164946   -0.031049
    8.100000    1.998122    2.123491    1.509117    0.016877    0.056454   -0.001864
    8.200000    2.007137    2.340225    1.748049    0.025844    0.038744    0.068771
    8.300000    2.398651    2.691767    1.850454    0.053720    0.134073    0.045827
    8.400000    2.571099    2.714894    2.353431    0.140159   -0.050044   -0.077168
    8.500000    3.156461    3.715843    2.689657   -0.024008   -0.157499   -0.120030
    8.600000    3.089775    3.157147    2.748465   -0.205372    0.068698   -0.045392
    8.700000    3.496502    3.453919    3.425765    0.190907    0.169816   -0.134649
    8.800000    2.950352    3.479728    3.084208    0.000894    0.227891    0.051176
    8.900000    3.264805    3.467743    3.704696    0.022340    0.082687   -0.159410
    9.000000    3.387181    3.282418    3.219517   -0.086262    0.073701   -0.071995
    9.100000    3.345637    3.373988    3.774880   -0.101139    0.116051    0.044455
    9.200000    3.774615    3.793424    3.938875   -0.255948    0.001543    0.098481
    9.300000    3.702967    3.609794    4.186006   -0.060808    0.130874    0.084571
    9.400000    3.404067    3.550379    3.581739    0.003817   -0.047158   -0.090154
    9.500000    3.549111    3.869990    3.754545   -0.049417   -0.016881   -0.024970
    9.600000    3.458764    3.541595    3.786845   -0.102842   -0.214811   -0.003172
    9.700000    3.415835    3.557973    3.702170   -0.197785   -0.212507   -0.031576
    9.800000    3.657794    3.815537    3.990203   -0.038620    0.069991    0.109811
    9.900000    3.097256    3.673145    3.499625   -0.047960   -0.307605    0.118870
   10.000000    3.216822    3.580708    3.577501   -0.067604   -0.281361   -0.076533
   10.100000    3.473163    3.809479    3.338336   -0.102339   -0.253144   -0.133259
   10.200000    3.389984    3.267918    3.164547   -0.105891   -0.233464    0.005821
   10.300000    2.975575    3.100971    3.219703   -0.006549   -0.160915   -0.036140
   10.400000    3.497601    3.334609    3.438211    0.103744   -0.128391   -0.176816
   10.500000    3.464805    3.112070    2.979254   -0.106635   -0.049239   -0.202156
   10.600000    3.077823    3.136189    2.996584   -0.161014   -0.058319   -0.132671
   10.700000    2.932166    2.962072    2.994795   -0.051277   -0.019095    0.103063
   10.800000    3.018730    3.033721    2.951048   -0.226948   -0.021618    0.102939
   10.900000    3.146013    3.090823    3.067243    0.058936    0.080458   -0.119533
   11.000000    3.083222    2.855847    2.989065   -0.115804    0.031186    0.011652
   11.500000    2.730258    2.659699    2.708759   -0.079381   -0.129614   -0.115841
   12.000000    2.860281    2.703394    2.996910   -0.017520   -0.031934    0.040997
   12.500000    2.527280    2.674370    2.598645    0.022136   -0.011702    0.063568
   13.000000    2.371650    2.422615    2.259271   -0.043144    0.033668   -0.098129
   13.500000    1.836849    1.787357    1.906181   -0.091900   -0.016877   -0.034096
   14.000000    1.591269    1.691454    1.682441    0.148710   -0.046172    0.026951
   14.500000    1.254875    1.300294    1.273423   -0.064589   -0.030163    0.024645
   15.000000    1.179595    1.253499    1.228058   -0.063203   -0.002218   -0.004201
   15.500000    0.985626    1.177554    1.241854    0.028631    0.028535   -0.055448
   16.000000    0.881001    0.934047    1.043606   -0.070041    0.028086   -0.014167
   16.500000    0.898075    0.863067    0.948646   -0.044887   -0.002029    0.006918
   17.000000    1.063468    1.166795    0.975610   -0.057136   -0.038869    0.036121
   17.500000    0.998430    0.961260    0.908581   -0.043668   -0.020689   -0.006026
   18.000000    0.827557    0.960609    1.038111    0.001486    0.005545   -0.050444
   18.500000    0.873094    0.925157    0.937534   -0.029913   -0.010709    0.017770
   19.000000    0.665406    0.682048    0.675929    0.036701   -0.022643   -0.011409
   19.500000    0.640368    0.656605    0.607033   -0.001543   -0.017504    0.019646
   20.000000    0.595936    0.558388    0.576643    0.017133   -0.006732   -0.018080
   20.500000    0.471834    0.526499    0.504019    0.000742   -0.013464    0.020314
   21.000000    0.452457    0.450309    0.452135   -0.009331    0.003690    0.002425
   21.500000    0.391997    0.392698    0.395735    0.011864    0.012563    0.003814
   22.000000    0.346452    0.332488    0.370665   -0.011292   -0.006889   -0.016243
   22.500000    0.316860    0.308607    0.324187   -0.000094    0.000037    0.002980
   23.000000    0.271730    0.267119    0.292423   -0.002590    0.000810    0.002095
   23.500000    0.265309    0.273248    0.261338   -0.005479    0.007321    0.001818
   24.000000    0.239132    0.257906    0.257819    0.001477    0.000101   -0.010568
```

Every transition under 30 eV was moved up by the 0.711 eV that brings the gap to HSE06's, with its dipole kept, and ε₁ was found again. That takes the mean static permittivity from 5.01 to 4.43, with principal values from 4.16 to 4.77.

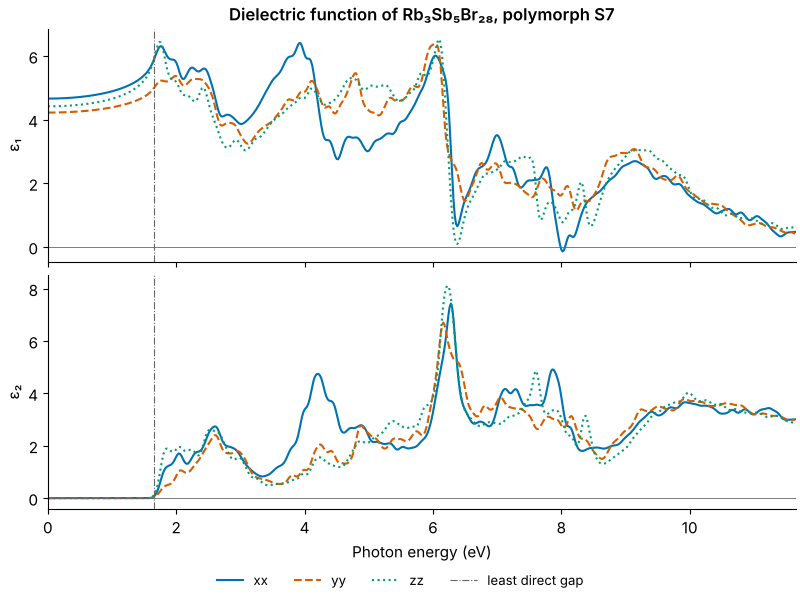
The real (top) and imaginary (bottom) diagonal parts of the dielectric tensor from independent transitions in r²SCAN+rVV10, moved up by 0.71 eV to HSE06's gap, smoothed by 0.05 eV.

The table gives the tensor that results, in the axes above, each value as a mean over 0.02 eV. The complex index is n + ik = √ε, the absorption coefficient is α = 4πk/λ, and the reflectance face on is |(√ε − 1)/(√ε + 1)|². In the table n, k and α are those of the mean of the tensor's diagonal, and R is the mean over its three principal polarisations.

| Energy (eV) | ε₁ xx | ε₁ yy | ε₁ zz | ε₁ xy | ε₁ xz | ε₁ yz | ε₂ xx | ε₂ yy | ε₂ zz | ε₂ xy | ε₂ xz | ε₂ yz | n | k | α (1/µm) | R (%) |
| --- | --- | --- | --- | --- | --- | --- | --- | --- | --- | --- | --- | --- | --- | --- | --- | --- |
| 0.0 | 4.66 | 4.22 | 4.42 | -0.02 | 0.19 | 0.10 | 0.00 | 0.00 | 0.00 | 0.00 | 0.00 | 0.00 | 2.106 | 0.000 | 0.00 | 12.7 |
| 0.5 | 4.71 | 4.26 | 4.47 | -0.03 | 0.20 | 0.10 | 0.00 | 0.00 | 0.00 | 0.00 | 0.00 | 0.00 | 2.117 | 0.000 | 0.00 | 12.8 |
| 0.7 | 4.76 | 4.30 | 4.52 | -0.04 | 0.21 | 0.10 | 0.00 | 0.00 | 0.00 | 0.00 | 0.00 | 0.00 | 2.128 | 0.000 | 0.00 | 13.0 |
| 0.8 | 4.80 | 4.32 | 4.56 | -0.04 | 0.22 | 0.10 | 0.00 | 0.00 | 0.00 | 0.00 | 0.00 | 0.00 | 2.135 | 0.000 | 0.00 | 13.1 |
| 0.9 | 4.84 | 4.35 | 4.60 | -0.05 | 0.23 | 0.10 | 0.00 | 0.00 | 0.00 | 0.00 | 0.00 | 0.00 | 2.144 | 0.000 | 0.00 | 13.2 |
| 1.0 | 4.89 | 4.39 | 4.65 | -0.06 | 0.24 | 0.10 | 0.00 | 0.00 | 0.00 | 0.00 | 0.00 | 0.00 | 2.155 | 0.000 | 0.00 | 13.4 |
| 1.1 | 4.95 | 4.43 | 4.72 | -0.07 | 0.25 | 0.10 | 0.00 | 0.00 | 0.00 | 0.00 | 0.00 | 0.00 | 2.168 | 0.000 | 0.00 | 13.6 |
| 1.2 | 5.02 | 4.48 | 4.80 | -0.09 | 0.27 | 0.10 | 0.00 | 0.00 | 0.00 | 0.00 | 0.00 | 0.00 | 2.183 | 0.000 | 0.00 | 13.8 |
| 1.3 | 5.11 | 4.54 | 4.90 | -0.11 | 0.29 | 0.09 | 0.00 | 0.00 | 0.00 | 0.00 | 0.00 | 0.00 | 2.202 | 0.000 | 0.00 | 14.1 |
| 1.4 | 5.23 | 4.61 | 5.03 | -0.14 | 0.33 | 0.09 | 0.00 | 0.00 | 0.00 | 0.00 | 0.00 | 0.00 | 2.227 | 0.000 | 0.00 | 14.4 |
| 1.5 | 5.38 | 4.71 | 5.22 | -0.19 | 0.39 | 0.08 | 0.00 | 0.00 | 0.00 | 0.00 | 0.00 | 0.00 | 2.260 | 0.000 | 0.00 | 14.9 |
| 1.6 | 5.62 | 4.85 | 5.53 | -0.28 | 0.49 | 0.05 | 0.00 | 0.00 | 0.00 | 0.00 | 0.00 | 0.00 | 2.310 | 0.000 | 0.00 | 15.6 |
| 1.7 | 6.14 | 5.13 | 6.30 | -0.51 | 0.80 | -0.06 | 0.10 | 0.05 | 0.19 | -0.06 | 0.11 | -0.07 | 2.420 | 0.024 | 0.41 | 17.1 |
| 1.8 | 6.35 | 5.21 | 6.47 | -0.46 | 0.78 | 0.08 | 1.25 | 0.54 | 2.24 | -0.63 | 0.86 | -0.12 | 2.467 | 0.273 | 4.97 | 18.4 |
| 1.9 | 5.89 | 5.19 | 5.37 | -0.21 | 0.20 | 0.23 | 1.21 | 0.52 | 1.80 | -0.59 | 0.84 | -0.29 | 2.356 | 0.250 | 4.81 | 17.1 |
| 2.0 | 6.22 | 5.60 | 5.55 | -0.37 | 0.18 | 0.29 | 1.45 | 0.70 | 1.66 | -0.70 | 0.90 | -0.34 | 2.420 | 0.263 | 5.32 | 18.0 |
| 2.1 | 5.01 | 4.89 | 4.62 | 0.56 | -0.64 | 0.62 | 1.47 | 0.97 | 1.71 | -0.53 | 0.29 | 0.16 | 2.222 | 0.311 | 6.62 | 15.4 |
| 2.2 | 5.59 | 5.13 | 4.74 | 0.26 | -0.25 | 0.31 | 1.20 | 0.84 | 1.77 | -0.33 | 0.02 | 0.33 | 2.287 | 0.278 | 6.20 | 16.0 |
| 2.3 | 5.57 | 5.30 | 4.45 | 0.10 | 0.02 | 0.01 | 1.89 | 1.36 | 1.82 | -0.53 | 0.21 | 0.19 | 2.289 | 0.369 | 8.59 | 16.5 |
| 2.4 | 5.63 | 5.38 | 5.21 | 0.38 | -0.11 | -0.03 | 1.77 | 1.83 | 1.62 | -0.50 | 0.27 | 0.12 | 2.354 | 0.370 | 8.99 | 17.4 |
| 2.5 | 5.59 | 5.14 | 4.52 | 0.18 | -0.50 | 0.21 | 2.56 | 2.06 | 2.64 | -0.48 | 0.20 | -0.58 | 2.314 | 0.522 | 13.23 | 18.0 |
| 2.6 | 5.08 | 4.84 | 4.18 | 0.15 | -0.40 | 0.71 | 2.62 | 2.48 | 2.36 | -1.03 | 0.01 | 0.35 | 2.238 | 0.555 | 14.63 | 17.2 |
| 2.7 | 4.00 | 3.74 | 3.42 | 1.09 | -0.01 | 0.11 | 2.11 | 1.89 | 2.38 | -0.23 | -0.03 | 0.21 | 2.001 | 0.531 | 14.54 | 14.1 |
| 2.8 | 4.31 | 4.03 | 3.10 | 0.79 | -0.09 | 0.04 | 2.02 | 1.88 | 1.84 | 0.31 | 0.02 | 0.23 | 2.010 | 0.476 | 13.51 | 13.3 |
| 2.9 | 4.10 | 4.02 | 3.36 | 0.47 | -0.07 | 0.01 | 1.94 | 1.64 | 1.20 | 0.06 | -0.15 | 0.20 | 1.996 | 0.399 | 11.74 | 12.6 |
| 3.0 | 3.66 | 3.38 | 3.09 | 0.57 | 0.35 | 0.13 | 1.59 | 1.73 | 1.56 | 0.07 | -0.30 | -0.02 | 1.887 | 0.431 | 13.10 | 11.5 |
| 3.1 | 3.89 | 3.08 | 2.91 | 0.48 | 0.36 | 0.08 | 1.22 | 1.38 | 0.99 | -0.12 | -0.17 | -0.12 | 1.843 | 0.324 | 10.19 | 10.1 |
| 3.2 | 4.14 | 3.39 | 3.33 | 0.52 | 0.19 | 0.23 | 0.98 | 0.81 | 0.67 | 0.14 | -0.04 | -0.03 | 1.915 | 0.214 | 6.95 | 10.2 |
| 3.3 | 4.47 | 3.72 | 3.35 | 0.53 | 0.23 | 0.29 | 0.82 | 0.77 | 0.75 | 0.17 | 0.00 | -0.05 | 1.970 | 0.197 | 6.60 | 11.0 |
| 3.4 | 4.90 | 3.82 | 3.66 | 0.44 | 0.20 | 0.36 | 0.85 | 0.65 | 0.46 | 0.07 | -0.01 | 0.01 | 2.038 | 0.161 | 5.54 | 11.8 |
| 3.5 | 5.27 | 3.86 | 3.89 | 0.41 | 0.26 | 0.42 | 0.96 | 0.56 | 0.55 | 0.00 | -0.10 | 0.00 | 2.090 | 0.165 | 5.85 | 12.5 |
| 3.6 | 5.42 | 4.21 | 4.11 | 0.56 | 0.34 | 0.49 | 1.20 | 0.56 | 0.56 | -0.01 | -0.08 | 0.05 | 2.147 | 0.181 | 6.59 | 13.4 |
| 3.7 | 5.82 | 4.49 | 4.23 | 0.78 | 0.56 | 0.58 | 1.27 | 0.47 | 0.54 | -0.12 | -0.17 | 0.06 | 2.208 | 0.172 | 6.46 | 14.2 |
| 3.8 | 6.01 | 4.68 | 4.52 | 0.83 | 0.70 | 0.63 | 1.92 | 0.90 | 0.64 | 0.28 | 0.14 | 0.30 | 2.265 | 0.254 | 9.79 | 15.2 |
| 3.9 | 6.44 | 4.67 | 4.64 | 0.82 | 0.70 | 0.69 | 2.25 | 0.82 | 0.76 | 0.30 | 0.23 | 0.30 | 2.309 | 0.277 | 10.94 | 15.9 |
| 4.0 | 5.34 | 4.44 | 4.34 | 0.27 | 0.18 | 0.13 | 3.44 | 1.14 | 0.99 | 0.46 | 0.39 | 0.61 | 2.210 | 0.420 | 17.04 | 15.9 |
| 4.1 | 6.63 | 5.74 | 5.40 | 1.82 | 1.49 | 1.27 | 3.63 | 1.05 | 0.98 | 0.53 | 0.47 | 0.64 | 2.464 | 0.382 | 15.89 | 18.2 |
| 4.2 | 4.61 | 5.07 | 4.83 | 0.75 | 0.49 | 0.42 | 4.47 | 1.81 | 1.40 | 1.36 | 1.09 | 1.23 | 2.270 | 0.563 | 23.98 | 17.9 |
| 4.3 | 2.96 | 4.06 | 4.33 | -0.44 | -0.40 | -0.40 | 4.29 | 2.00 | 1.55 | 1.61 | 1.24 | 1.31 | 2.047 | 0.638 | 27.79 | 17.9 |
| 4.4 | 3.61 | 4.75 | 4.63 | -0.04 | -0.41 | -0.40 | 3.50 | 1.81 | 1.20 | 1.37 | 0.96 | 1.15 | 2.141 | 0.507 | 22.59 | 17.1 |
| 4.5 | 2.11 | 3.89 | 4.75 | -1.33 | -0.80 | -1.10 | 3.47 | 1.25 | 1.05 | 1.12 | 0.64 | 0.62 | 1.956 | 0.492 | 22.42 | 17.6 |
| 4.6 | 3.14 | 4.37 | 4.99 | -0.99 | -0.44 | -0.84 | 2.35 | 1.10 | 0.93 | 0.61 | 0.21 | 0.36 | 2.071 | 0.353 | 16.45 | 14.8 |
| 4.7 | 3.68 | 5.23 | 5.47 | -0.47 | -0.43 | -0.41 | 2.78 | 1.41 | 1.56 | 0.48 | 0.22 | -0.03 | 2.231 | 0.429 | 20.46 | 16.7 |
| 4.8 | 3.57 | 5.51 | 5.28 | -0.90 | -0.41 | -0.72 | 2.47 | 2.09 | 1.95 | 0.06 | 0.42 | -0.07 | 2.241 | 0.484 | 23.56 | 16.9 |
| 4.9 | 3.31 | 4.09 | 4.82 | -0.01 | -0.73 | 0.08 | 2.78 | 2.66 | 2.06 | -0.14 | -0.49 | 0.28 | 2.105 | 0.595 | 29.55 | 15.8 |
| 5.0 | 2.85 | 4.16 | 5.01 | -0.48 | -0.17 | -0.77 | 2.39 | 3.11 | 2.21 | -0.42 | -0.02 | 0.33 | 2.093 | 0.614 | 31.12 | 16.1 |
| 5.1 | 3.34 | 4.13 | 4.91 | 0.03 | -0.01 | -0.53 | 2.36 | 2.39 | 2.59 | 0.02 | 0.02 | 0.06 | 2.113 | 0.579 | 29.95 | 15.7 |
| 5.2 | 3.39 | 4.19 | 5.07 | -0.04 | 0.12 | -0.36 | 2.20 | 1.69 | 2.77 | -0.08 | -0.05 | -0.19 | 2.119 | 0.524 | 27.62 | 15.2 |
| 5.3 | 3.57 | 4.71 | 5.05 | -0.08 | -0.26 | -0.31 | 2.18 | 1.94 | 3.38 | -0.01 | 0.40 | -0.38 | 2.184 | 0.573 | 30.75 | 16.5 |
| 5.4 | 3.23 | 4.33 | 4.44 | -0.20 | -0.05 | -0.33 | 1.90 | 2.31 | 3.17 | 0.24 | -0.01 | -0.05 | 2.086 | 0.590 | 32.30 | 15.4 |
| 5.5 | 4.20 | 4.79 | 4.57 | -0.34 | -0.10 | -0.23 | 2.19 | 2.38 | 2.71 | -0.25 | 0.53 | -0.33 | 2.196 | 0.552 | 30.76 | 16.5 |
| 5.6 | 4.04 | 4.85 | 4.61 | -0.11 | -0.19 | 0.11 | 1.89 | 2.13 | 2.73 | -0.13 | 0.25 | -0.23 | 2.183 | 0.515 | 29.21 | 16.1 |
| 5.7 | 4.36 | 5.18 | 4.69 | 0.03 | -0.16 | 0.13 | 1.93 | 2.47 | 2.78 | 0.14 | 0.11 | 0.33 | 2.242 | 0.533 | 30.80 | 16.9 |
| 5.8 | 5.00 | 4.83 | 5.76 | 0.07 | -0.10 | -0.23 | 2.05 | 2.33 | 2.71 | -0.03 | 0.14 | 0.41 | 2.335 | 0.506 | 29.77 | 17.9 |
| 5.9 | 5.47 | 6.09 | 5.35 | 0.29 | -0.10 | -0.10 | 2.13 | 2.52 | 3.30 | 0.22 | 0.25 | 0.01 | 2.436 | 0.543 | 32.48 | 19.6 |
| 6.0 | 6.17 | 6.36 | 5.99 | 0.11 | -0.66 | -0.56 | 3.02 | 4.00 | 3.56 | 0.14 | 0.53 | 0.15 | 2.577 | 0.684 | 41.61 | 22.4 |
| 6.1 | 5.89 | 6.92 | 7.11 | 0.11 | -0.99 | 0.42 | 4.37 | 5.14 | 4.58 | 0.55 | 0.05 | -0.01 | 2.717 | 0.864 | 53.43 | 25.4 |
| 6.2 | 5.11 | 2.19 | 3.82 | -1.14 | -0.80 | -2.41 | 5.16 | 5.54 | 7.40 | 0.55 | -0.56 | 0.01 | 2.322 | 1.299 | 81.65 | 29.3 |
| 6.3 | 1.29 | 2.21 | 0.26 | -0.44 | 0.88 | 0.92 | 10.09 | 5.63 | 7.50 | -2.32 | 0.82 | -1.48 | 2.132 | 1.815 | 115.89 | 34.1 |
| 6.4 | 0.36 | 2.07 | -0.25 | -0.08 | -0.09 | 0.49 | 4.41 | 5.70 | 4.50 | -0.10 | 0.14 | -0.13 | 1.681 | 1.449 | 93.96 | 28.5 |
| 6.5 | 1.47 | 1.03 | 0.97 | 0.27 | 0.15 | 0.02 | 3.52 | 4.24 | 3.40 | -0.63 | 0.15 | 0.04 | 1.589 | 1.171 | 77.12 | 21.2 |
| 6.6 | 1.83 | 2.01 | 1.48 | 0.32 | -0.17 | 0.25 | 2.82 | 3.44 | 3.11 | -0.17 | -0.13 | 0.04 | 1.637 | 0.953 | 63.78 | 16.9 |
| 6.7 | 2.53 | 2.43 | 1.94 | 0.28 | 0.25 | -0.15 | 3.05 | 3.02 | 2.88 | 0.12 | -0.15 | 0.31 | 1.742 | 0.856 | 58.12 | 15.7 |
| 6.8 | 2.55 | 2.52 | 2.36 | 0.21 | 0.05 | 0.01 | 2.91 | 4.11 | 2.78 | 0.18 | 0.02 | -0.13 | 1.814 | 0.900 | 62.05 | 16.8 |
| 6.9 | 3.06 | 2.49 | 2.26 | -0.03 | 0.02 | -0.03 | 2.52 | 3.33 | 2.87 | 0.21 | 0.04 | -0.16 | 1.803 | 0.805 | 56.32 | 15.4 |
| 7.0 | 3.86 | 2.78 | 2.35 | -0.60 | 0.12 | 0.05 | 3.26 | 3.53 | 2.92 | -0.13 | 0.07 | -0.25 | 1.925 | 0.841 | 59.70 | 17.1 |
| 7.1 | 3.45 | 1.89 | 2.86 | -0.51 | 0.15 | -0.02 | 3.80 | 3.52 | 2.65 | 0.03 | -0.07 | 0.23 | 1.875 | 0.886 | 63.74 | 17.5 |
| 7.2 | 2.58 | 2.17 | 2.58 | -0.04 | -0.01 | -0.03 | 3.61 | 3.69 | 3.09 | -0.49 | -0.02 | -0.29 | 1.828 | 0.947 | 69.09 | 17.7 |
| 7.3 | 2.11 | 2.17 | 2.63 | 0.25 | -0.17 | 0.33 | 4.91 | 3.67 | 3.26 | 0.35 | 0.11 | -0.24 | 1.853 | 1.064 | 78.74 | 20.1 |
| 7.4 | 1.95 | 1.99 | 2.94 | -0.13 | -0.15 | 0.11 | 3.58 | 3.77 | 3.45 | 0.21 | 0.12 | 0.19 | 1.812 | 0.993 | 74.49 | 18.7 |
| 7.5 | 2.41 | 1.88 | 2.54 | -0.18 | 0.45 | 0.10 | 3.61 | 3.44 | 3.74 | 0.15 | 0.40 | 0.50 | 1.807 | 0.995 | 75.67 | 18.5 |
| 7.6 | 2.66 | 1.71 | 2.81 | 0.24 | 0.70 | -0.02 | 3.90 | 2.56 | 7.21 | 0.17 | 1.88 | 0.26 | 1.942 | 1.173 | 90.37 | 20.9 |
| 7.7 | 2.30 | 2.30 | 1.08 | 0.14 | -0.99 | 0.04 | 3.75 | 3.07 | 3.60 | 0.15 | 0.18 | 0.32 | 1.710 | 1.015 | 79.23 | 19.3 |
| 7.8 | 2.81 | 1.80 | 1.41 | 0.36 | -1.03 | -0.16 | 4.39 | 3.20 | 3.55 | 0.63 | -0.42 | 0.13 | 1.765 | 1.052 | 83.15 | 19.8 |
| 7.9 | 0.49 | 1.82 | 1.10 | -0.81 | 0.24 | 0.24 | 4.64 | 2.82 | 3.42 | 0.42 | -0.97 | 0.23 | 1.571 | 1.154 | 92.42 | 20.8 |
| 8.0 | -0.65 | 1.28 | 0.59 | -0.09 | 0.68 | -0.48 | 3.89 | 2.42 | 2.82 | -0.17 | -0.10 | 0.34 | 1.318 | 1.154 | 93.57 | 22.0 |
| 8.1 | 0.80 | 2.56 | 1.33 | 0.31 | 0.77 | -0.02 | 2.09 | 2.17 | 1.93 | -0.02 | -0.12 | 0.15 | 1.440 | 0.716 | 58.81 | 13.2 |
| 8.2 | -0.01 | 1.40 | 1.06 | -0.62 | -0.10 | -0.48 | 2.03 | 3.48 | 2.16 | -0.39 | 0.22 | -0.16 | 1.323 | 0.967 | 80.34 | 18.4 |
| 8.3 | 0.92 | 1.43 | 2.28 | 0.07 | 0.23 | -0.14 | 1.77 | 2.20 | 1.78 | 0.01 | -0.16 | 0.07 | 1.415 | 0.677 | 56.98 | 10.9 |
| 8.4 | 1.54 | 1.30 | 0.04 | 0.07 | 0.04 | 0.12 | 1.75 | 2.23 | 2.57 | 0.14 | 0.16 | 0.12 | 1.294 | 0.843 | 71.81 | 14.4 |
| 8.5 | 1.67 | 1.59 | 0.63 | -0.09 | -0.38 | -0.31 | 1.76 | 1.64 | 1.66 | 0.12 | 0.24 | 0.04 | 1.307 | 0.644 | 55.50 | 10.1 |
| 8.6 | 1.73 | 1.89 | 1.42 | -0.13 | -0.16 | -0.14 | 1.86 | 1.46 | 1.32 | 0.10 | 0.12 | 0.00 | 1.408 | 0.549 | 47.87 | 7.8 |
| 8.7 | 2.03 | 2.75 | 2.04 | -0.17 | -0.20 | -0.07 | 1.85 | 1.64 | 1.32 | -0.03 | 0.00 | 0.11 | 1.590 | 0.504 | 44.45 | 8.8 |
| 8.8 | 2.15 | 2.83 | 2.37 | -0.04 | -0.14 | -0.10 | 2.04 | 2.16 | 1.51 | 0.02 | 0.01 | 0.03 | 1.666 | 0.571 | 50.92 | 10.4 |
| 8.9 | 2.42 | 2.99 | 2.64 | -0.05 | -0.12 | -0.07 | 1.96 | 2.26 | 1.67 | 0.01 | 0.08 | 0.01 | 1.734 | 0.566 | 51.05 | 11.0 |
| 9.0 | 2.53 | 2.90 | 2.78 | -0.09 | -0.23 | -0.10 | 2.37 | 2.62 | 1.83 | 0.11 | 0.08 | 0.11 | 1.774 | 0.641 | 58.51 | 12.5 |
| 9.1 | 2.72 | 3.07 | 3.04 | -0.28 | -0.28 | -0.10 | 2.50 | 2.70 | 2.32 | 0.21 | -0.07 | -0.09 | 1.846 | 0.680 | 62.69 | 13.8 |
| 9.2 | 2.73 | 3.12 | 3.10 | -0.20 | -0.11 | -0.01 | 2.95 | 3.44 | 2.51 | -0.05 | -0.15 | -0.16 | 1.896 | 0.783 | 73.02 | 15.7 |
| 9.3 | 2.51 | 2.48 | 3.01 | -0.17 | 0.00 | 0.02 | 3.16 | 3.27 | 2.77 | -0.20 | -0.07 | 0.06 | 1.835 | 0.836 | 78.80 | 16.1 |
| 9.4 | 2.27 | 2.49 | 3.08 | -0.07 | -0.16 | 0.00 | 3.52 | 3.31 | 3.20 | 0.17 | -0.09 | 0.17 | 1.852 | 0.903 | 86.04 | 17.3 |
| 9.5 | 2.12 | 2.25 | 2.68 | -0.14 | -0.02 | -0.03 | 2.98 | 3.56 | 3.20 | 0.01 | 0.05 | 0.19 | 1.784 | 0.910 | 87.66 | 16.9 |
| 9.6 | 2.22 | 2.04 | 2.76 | -0.12 | -0.05 | -0.04 | 3.17 | 3.41 | 3.48 | 0.01 | -0.15 | 0.07 | 1.792 | 0.935 | 90.98 | 17.4 |
| 9.7 | 2.00 | 2.01 | 2.37 | -0.17 | 0.02 | -0.30 | 3.54 | 3.40 | 3.44 | -0.09 | -0.06 | 0.12 | 1.759 | 0.984 | 96.70 | 18.1 |
| 9.8 | 1.94 | 2.43 | 2.19 | -0.18 | -0.01 | 0.01 | 3.43 | 3.37 | 3.83 | -0.10 | 0.03 | 0.04 | 1.782 | 0.994 | 98.70 | 18.4 |
| 9.9 | 1.81 | 2.01 | 2.39 | -0.05 | 0.11 | -0.19 | 3.89 | 3.82 | 3.82 | -0.25 | 0.08 | 0.01 | 1.793 | 1.071 | 107.48 | 19.9 |
| 10.0 | 1.60 | 1.74 | 1.75 | -0.10 | -0.16 | -0.15 | 3.63 | 3.53 | 4.06 | -0.03 | 0.08 | 0.11 | 1.703 | 1.098 | 111.27 | 20.0 |
| 10.1 | 1.43 | 1.52 | 1.54 | -0.10 | -0.21 | -0.23 | 3.56 | 3.69 | 3.66 | 0.02 | -0.05 | -0.08 | 1.648 | 1.104 | 112.99 | 20.0 |
| 10.2 | 1.42 | 1.43 | 1.51 | -0.08 | -0.08 | -0.18 | 3.49 | 3.91 | 3.74 | -0.07 | -0.04 | -0.01 | 1.650 | 1.125 | 116.33 | 20.4 |
| 10.3 | 1.18 | 1.32 | 1.19 | -0.24 | -0.01 | -0.32 | 3.49 | 3.58 | 3.80 | -0.11 | 0.02 | -0.15 | 1.590 | 1.140 | 118.98 | 20.7 |
| 10.4 | 0.97 | 1.23 | 1.32 | 0.05 | -0.15 | -0.30 | 3.38 | 3.52 | 3.47 | -0.18 | -0.01 | -0.07 | 1.553 | 1.112 | 117.26 | 20.0 |
| 10.5 | 1.21 | 1.36 | 1.17 | 0.02 | -0.14 | -0.16 | 3.20 | 3.45 | 3.61 | 0.05 | 0.12 | 0.03 | 1.563 | 1.094 | 116.48 | 19.5 |
| 10.6 | 1.19 | 1.19 | 1.06 | -0.20 | 0.02 | -0.28 | 3.09 | 3.51 | 3.32 | 0.05 | 0.02 | -0.24 | 1.524 | 1.086 | 116.64 | 19.3 |
| 10.7 | 0.83 | 0.97 | 1.12 | 0.00 | -0.18 | -0.06 | 3.41 | 3.59 | 3.51 | -0.15 | 0.00 | -0.31 | 1.517 | 1.154 | 125.19 | 20.9 |
| 10.8 | 1.24 | 0.91 | 0.89 | -0.02 | -0.13 | 0.08 | 3.29 | 3.65 | 3.20 | -0.17 | -0.10 | -0.26 | 1.507 | 1.121 | 122.71 | 20.1 |
| 10.9 | 0.82 | 0.67 | 0.73 | -0.13 | -0.02 | -0.08 | 3.36 | 3.30 | 3.27 | -0.06 | -0.04 | -0.16 | 1.438 | 1.152 | 127.22 | 20.9 |
| 11.0 | 0.92 | 0.70 | 0.87 | 0.02 | -0.19 | 0.04 | 3.03 | 3.21 | 3.35 | 0.00 | 0.00 | -0.16 | 1.437 | 1.112 | 123.94 | 19.9 |
| 11.1 | 0.92 | 0.83 | 0.86 | 0.05 | -0.08 | 0.05 | 3.46 | 3.16 | 3.27 | 0.06 | -0.20 | -0.14 | 1.463 | 1.127 | 126.82 | 20.2 |
| 11.2 | 0.91 | 0.68 | 0.75 | -0.13 | -0.16 | 0.10 | 3.44 | 3.20 | 3.03 | -0.10 | -0.11 | -0.09 | 1.430 | 1.126 | 127.85 | 20.3 |
| 11.3 | 0.45 | 0.70 | 0.74 | -0.03 | 0.20 | -0.02 | 3.23 | 3.13 | 3.08 | -0.20 | -0.20 | -0.02 | 1.385 | 1.136 | 130.15 | 20.6 |
| 11.4 | 0.14 | 0.49 | 0.55 | 0.08 | 0.03 | 0.04 | 3.25 | 3.12 | 3.15 | -0.07 | 0.03 | -0.08 | 1.340 | 1.185 | 136.90 | 22.1 |
| 11.5 | 0.48 | 0.37 | 0.58 | -0.08 | 0.00 | 0.15 | 2.99 | 3.10 | 2.84 | -0.12 | 0.02 | -0.06 | 1.322 | 1.127 | 131.30 | 20.6 |
| 11.6 | 0.50 | 0.56 | 0.60 | 0.12 | -0.09 | 0.08 | 2.98 | 2.99 | 2.94 | 0.01 | -0.09 | 0.03 | 1.336 | 1.111 | 130.63 | 20.2 |
| 12.0 | 0.41 | 0.83 | 0.61 | 0.05 | -0.13 | 0.01 | 2.85 | 2.88 | 2.87 | 0.08 | -0.17 | -0.07 | 1.332 | 1.076 | 130.88 | 19.3 |
| 12.5 | -0.01 | 0.15 | 0.23 | -0.15 | 0.02 | -0.01 | 2.67 | 2.69 | 2.80 | -0.02 | 0.06 | -0.04 | 1.193 | 1.140 | 144.46 | 22.0 |
| 13.0 | -0.02 | -0.12 | 0.07 | 0.02 | -0.01 | 0.04 | 2.55 | 2.59 | 2.58 | 0.04 | 0.08 | 0.00 | 1.129 | 1.140 | 150.19 | 22.6 |
| 13.5 | -0.39 | -0.14 | -0.38 | -0.02 | 0.01 | -0.06 | 2.36 | 2.31 | 2.39 | 0.05 | -0.06 | -0.06 | 1.018 | 1.156 | 158.14 | 24.7 |
| 14.0 | -0.56 | -0.30 | -0.49 | 0.04 | 0.04 | -0.02 | 1.73 | 2.14 | 1.94 | 0.04 | -0.10 | 0.02 | 0.878 | 1.105 | 156.74 | 26.3 |
| 14.5 | -0.50 | -0.38 | -0.51 | 0.00 | 0.03 | -0.02 | 1.71 | 1.65 | 1.72 | 0.00 | -0.12 | -0.10 | 0.804 | 1.054 | 154.86 | 26.3 |
| 15.0 | -0.45 | -0.30 | -0.34 | -0.04 | -0.01 | 0.00 | 1.46 | 1.53 | 1.49 | -0.01 | -0.01 | -0.12 | 0.766 | 0.975 | 148.21 | 24.8 |
| 15.5 | -0.24 | -0.24 | -0.33 | 0.00 | 0.01 | 0.05 | 1.20 | 1.30 | 1.25 | 0.00 | -0.03 | 0.00 | 0.711 | 0.880 | 138.21 | 23.2 |
| 16.0 | -0.19 | -0.16 | -0.09 | -0.03 | -0.02 | 0.05 | 1.02 | 1.05 | 1.11 | -0.07 | -0.03 | 0.02 | 0.679 | 0.780 | 126.51 | 20.9 |
| 16.5 | -0.12 | -0.22 | -0.03 | 0.00 | -0.01 | 0.06 | 0.99 | 1.09 | 1.12 | -0.08 | -0.07 | 0.04 | 0.689 | 0.775 | 129.58 | 20.4 |
| 17.0 | 0.16 | 0.18 | 0.03 | -0.01 | -0.01 | 0.00 | 0.85 | 0.98 | 0.97 | -0.07 | -0.01 | 0.05 | 0.729 | 0.640 | 110.26 | 14.3 |
| 17.5 | 0.19 | 0.27 | 0.16 | -0.02 | -0.01 | -0.03 | 1.00 | 0.91 | 0.91 | -0.07 | -0.06 | -0.02 | 0.763 | 0.615 | 109.08 | 12.5 |
| 18.0 | 0.13 | 0.06 | 0.11 | -0.01 | -0.02 | -0.01 | 1.04 | 1.09 | 1.06 | -0.03 | -0.01 | 0.05 | 0.764 | 0.694 | 126.65 | 15.0 |
| 18.5 | -0.04 | 0.01 | 0.06 | 0.02 | -0.01 | -0.02 | 1.04 | 1.08 | 1.10 | 0.00 | -0.07 | 0.00 | 0.737 | 0.730 | 136.89 | 17.0 |
| 19.0 | -0.04 | -0.03 | 0.00 | 0.01 | 0.08 | 0.01 | 0.83 | 0.87 | 0.83 | -0.03 | -0.03 | -0.04 | 0.641 | 0.658 | 126.67 | 18.0 |
| 19.5 | 0.07 | -0.03 | 0.01 | -0.01 | -0.01 | 0.01 | 0.87 | 0.81 | 0.84 | 0.02 | 0.02 | 0.01 | 0.654 | 0.642 | 126.81 | 16.9 |
| 20.0 | -0.05 | -0.02 | -0.04 | 0.00 | 0.01 | 0.04 | 0.72 | 0.73 | 0.71 | 0.00 | 0.01 | -0.06 | 0.585 | 0.616 | 124.83 | 19.1 |
| 20.5 | -0.02 | -0.02 | -0.01 | 0.00 | 0.00 | 0.04 | 0.58 | 0.63 | 0.61 | 0.00 | 0.01 | -0.02 | 0.543 | 0.557 | 115.76 | 19.3 |
| 21.0 | 0.04 | 0.04 | 0.05 | 0.00 | 0.02 | -0.01 | 0.50 | 0.49 | 0.49 | -0.03 | 0.01 | -0.01 | 0.520 | 0.474 | 100.89 | 18.0 |
| 21.5 | 0.07 | 0.03 | 0.09 | 0.01 | 0.00 | 0.02 | 0.49 | 0.48 | 0.51 | 0.00 | 0.00 | 0.00 | 0.530 | 0.464 | 101.22 | 17.1 |
| 22.0 | 0.14 | 0.12 | 0.11 | 0.00 | 0.02 | -0.01 | 0.39 | 0.41 | 0.41 | 0.01 | 0.01 | 0.00 | 0.521 | 0.387 | 86.28 | 15.4 |
| 22.5 | 0.17 | 0.12 | 0.15 | 0.02 | 0.00 | 0.02 | 0.36 | 0.37 | 0.39 | 0.02 | 0.00 | 0.03 | 0.523 | 0.356 | 81.13 | 14.6 |
| 23.0 | 0.21 | 0.19 | 0.19 | 0.00 | 0.02 | 0.00 | 0.32 | 0.31 | 0.31 | 0.02 | 0.00 | 0.01 | 0.531 | 0.295 | 68.66 | 12.6 |
| 23.5 | 0.22 | 0.22 | 0.21 | -0.01 | 0.00 | 0.00 | 0.29 | 0.29 | 0.31 | -0.01 | 0.01 | 0.01 | 0.540 | 0.273 | 65.06 | 11.7 |
| 24.0 | 0.23 | 0.26 | 0.22 | 0.01 | 0.00 | 0.00 | 0.27 | 0.25 | 0.27 | -0.01 | 0.00 | 0.01 | 0.544 | 0.242 | 58.87 | 10.9 |
| 24.5 | 0.28 | 0.29 | 0.29 | 0.00 | 0.00 | 0.00 | 0.23 | 0.24 | 0.25 | -0.01 | -0.01 | -0.01 | 0.572 | 0.211 | 52.46 | 9.0 |
| 25.0 | 0.33 | 0.32 | 0.32 | 0.00 | 0.01 | 0.00 | 0.23 | 0.23 | 0.23 | -0.01 | 0.00 | 0.00 | 0.599 | 0.191 | 48.38 | 7.6 |

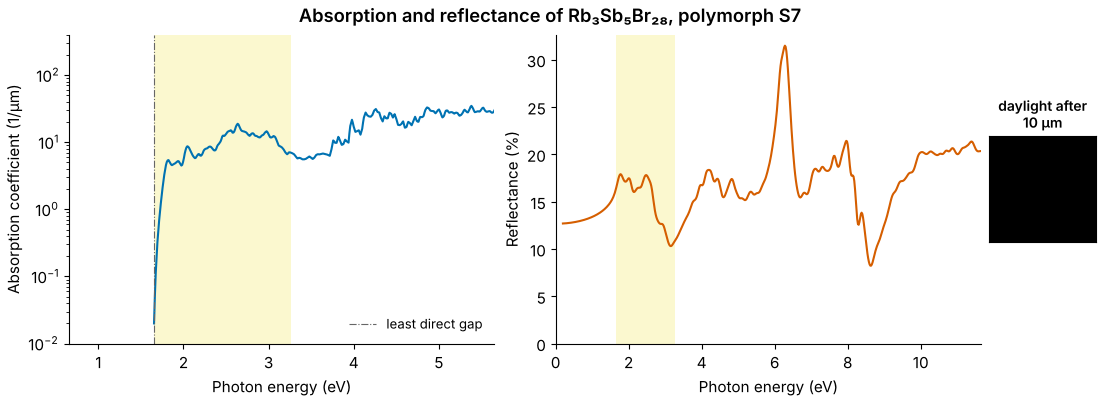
The absorption coefficient of the mean permittivity (left), and the reflectance face on as a mean over polarisations, smoothed by 0.05 eV (middle), moved up by 0.71 eV to HSE06's gap. Yellow marks the visible range. The square is the colour of daylight after 10 µm of the crystal, with no loss to reflection.

Daylight that has passed 10 µm of the crystal has the CIELAB coordinates L* 0, a* 0, b* 0, which is black. With no shift it has L* 0, a* 0, b* 0, which is black. Daylight and the eye are the CIE's standards, D65 and the observer of 1931.

These are the most prominent peaks of the mean ε₂ between bands below 12 eV, after smoothing by 0.1 eV. The shares are those of the transitions within 0.25 eV of each, by the shells on which they start and end.

| Energy (eV) | ε₂ | Largest shares |
| --- | --- | --- |
| 2.60 | 2.39 | Br p → Br p 68% and Br p → Sb s 25% |
| 4.24 | 2.55 | Br p → Br p 80% |
| 6.24 | 6.35 | Br p → Br p 41%, Br p → Sb p 24% and Br p → Sb s 9% |
| 7.84 | 3.58 | Br p → Sb p 36% and Br p → Br p 33% |
| 9.98 | 3.74 | Br p → Rb d 27%, Br p → Br d 26% and Br p → Br p 19% |

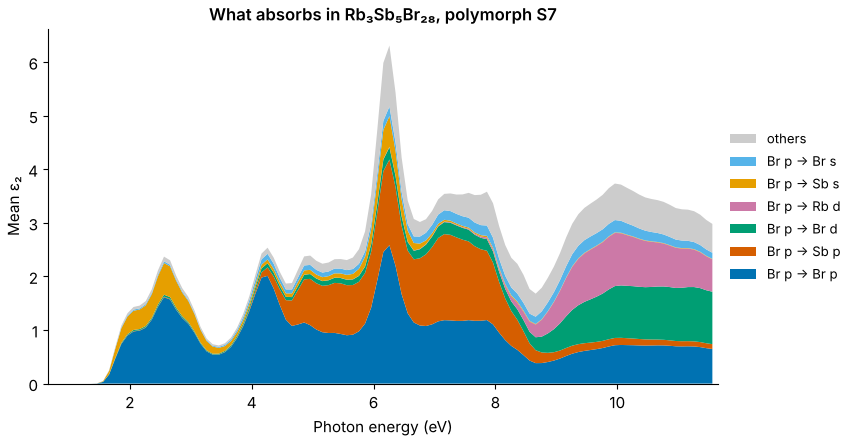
The mean ε₂, moved up by 0.71 eV to HSE06's gap, smoothed by 0.1 eV and split by the shells on which its transitions start and end. The shares are those at the coarser mesh's points, by the states' weights in the atoms' spheres.

#### Energy loss and films

A fast electron loses energy in proportion to −Im(1/ε), which peaks at a plasmon, where ε₁ passes through zero. A peak at which ε₁ stays far from zero comes from transitions between bands, and the main plasmon can lie above the range shown. Local fields, which are left out, move such peaks, and transitions above 30 eV count here only by their static part.

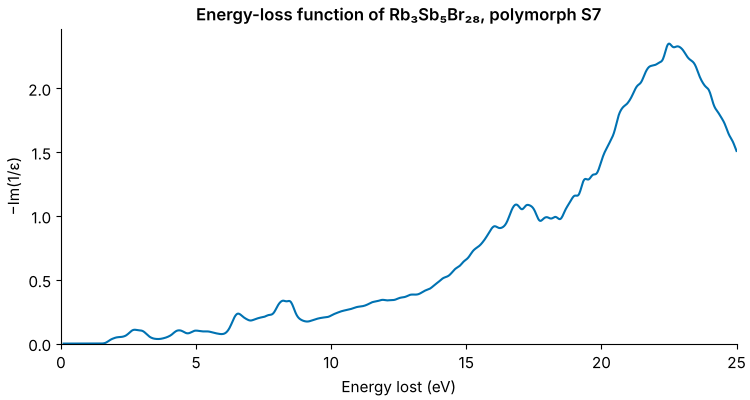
The loss function of the mean permittivity, as fast electrons would see it at small angles, moved up by 0.71 eV to HSE06's gap, smoothed by 0.1 eV.

| Peak (eV) | −Im(1/ε) | ε₁ there | ε₂ there |
| --- | --- | --- | --- |
| 22.50 | 2.35 | 0.15 | 0.37 |

A free-standing film of thickness d passes the share |(1 − r²) e^(iδ) / (1 − r² e^(2iδ))|² of the light, with r = (√ε − 1)/(√ε + 1) and δ = 2π √ε d/λ. The table gives it in %, for the mean permittivity.

| Wavelength (nm) | 50 nm | 200 nm | 1000 nm |
| --- | --- | --- | --- |
| 193 | 1.4 | 0.0 | 0.0 |
| 248 | 17.4 | 0.2 | 0.0 |
| 355 | 49.7 | 22.0 | 0.2 |
| 405 | 39.6 | 7.0 | 0.0 |
| 486 | 29.9 | 3.8 | 0.0 |
| 589 | 43.9 | 18.6 | 0.1 |
| 656 | 45.1 | 24.0 | 0.6 |
| 1064 | 79.0 | 82.3 | 94.2 |
| 1550 | 89.1 | 59.6 | 74.8 |
| 2500 | 95.5 | 65.9 | 68.7 |

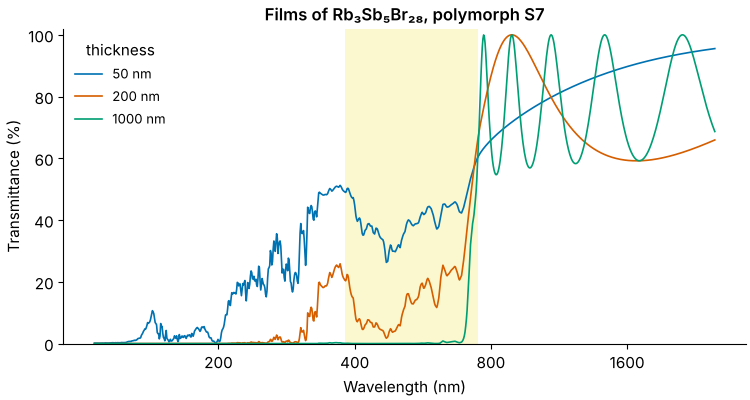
The transmittance of free-standing films of fine grains, with their interference fringes, moved up by 0.71 eV to HSE06's gap. Yellow marks the visible range.

#### Refractive index

Under the gap the principal indices are the roots of the tensor's eigenvalues, and the birefringence is the greatest less the least. The lattice's part, which lowers the index in the infrared, is left out.

| Wavelength (nm) | Least | Middle | Greatest | Mean | Birefringence |
| --- | --- | --- | --- | --- | --- |
| 1064 | 2.094 | 2.161 | 2.274 | 2.176 | 0.180 |
| 1550 | 2.063 | 2.120 | 2.220 | 2.134 | 0.157 |
| 2500 | 2.048 | 2.102 | 2.197 | 2.116 | 0.149 |
| 5000 | 2.042 | 2.094 | 2.187 | 2.107 | 0.145 |

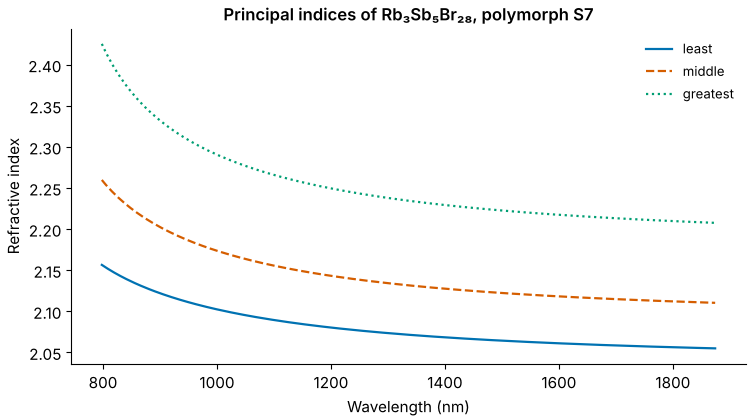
The three principal refractive indices where the crystal doesn't absorb by direct transitions, moved up by 0.71 eV to HSE06's gap. The lattice's part is left out.

Up to 1.24 eV the mean permittivity fits Sellmeier's form n² = 3.4258 + 1.0087 λ²/(λ² − 0.26405), with λ in µm, and misses by 2.8e-04 as a root mean square. From it come the group index, n − λ dn/dλ, and the dispersion of the group velocity, λ³/(2πc²) d²n/dλ². The lattice's part, which turns the dispersion negative in the infrared, is left out.

| Wavelength (nm) | Index | Group index | Dispersion (fs²/mm) |
| --- | --- | --- | --- |
| 1064 | 2.177 | 2.361 | 1431 |
| 1550 | 2.135 | 2.201 | 623 |
| 2500 | 2.116 | 2.138 | 308 |

#### Excitons

The gap is indirect, so this is the exciton between the two band edges, and not the one that light makes directly. The band structure's run gave the edges' curvatures along x, y and z, as inverse masses in units of the free electron's: 0.504, 0.063, 0.068 for holes and 1.186, 1.522, 0.651 for electrons. Their means are 0.212 and 1.120, so the reduced mass is μ = 1/(0.212 + 1.120) = 0.751. With the electronic permittivity ε = 4.43, the hydrogen model binds an exciton by 13.606 eV × μ/ε² = 520 meV, at a radius of 0.529 Å × ε/μ = 3.1 Å. That radius is under 8 Å, the least at which the model is trusted here, so the number only says that the exciton is tightly bound.

#### As a solar absorber

A film of thickness d with a mirror behind it absorbs the share 1 − exp(−2αd) of each energy in the standard spectrum AM1.5G (ASTM G173, 1000 W/m²), which gives its short-circuit current J. Its dark current is taken as the emission of a perfect absorber with its gap of 1.5199 eV, without spin–orbit coupling, at 300 K: J₀ = 2πq (kT)³ (x² + 2x + 2) exp(−x)/(h³c²) = 2.87e-20 mA/cm², with q the electron's charge and x the gap over kT. So a weak edge lowers the current, and isn't allowed to raise the open-circuit voltage, V = kT ln(J/J₀ + 1)/q. The efficiency is the greatest power on the diode's curve, J × V × the fill factor, over the sunlight's. All the sunlight above the gap would give 28.3 mA/cm² and 31.9%, which is Shockley and Queisser's limit. Defects, reflection and transport are left out.

| Thickness (nm) | J (mA/cm²) | Share of the light above the gap (%) | V (V) | Fill factor | Efficiency (%) |
| --- | --- | --- | --- | --- | --- |
| 50 | 11.39 | 40 | 1.226 | 0.899 | 12.6 |
| 100 | 16.28 | 57 | 1.235 | 0.900 | 18.1 |
| 200 | 19.97 | 70 | 1.241 | 0.900 | 22.3 |
| 500 | 22.00 | 78 | 1.243 | 0.900 | 24.6 |
| 1000 | 22.58 | 80 | 1.244 | 0.900 | 25.3 |
| 2000 | 23.00 | 81 | 1.244 | 0.900 | 25.8 |
| 5000 | 23.42 | 83 | 1.245 | 0.900 | 26.2 |

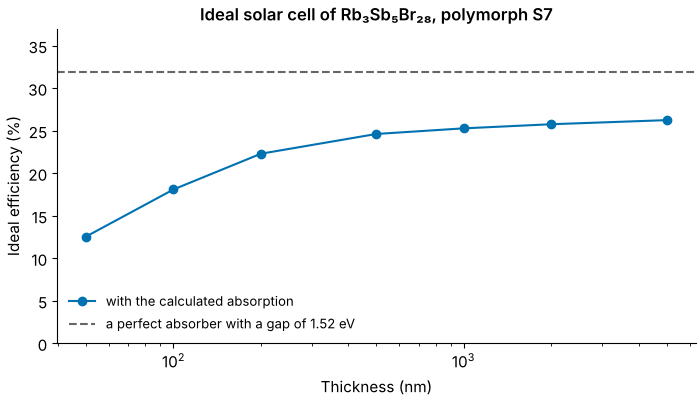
An ideal solar cell's efficiency against the film's thickness, with two passes of the light and a perfect absorber's dark current.

#### Error bars

Each value was found again from the coarser mesh's spectrum, and with the gap raised by its own error bar. Its error bar is the root of the sum of the two changes' squares. That covers the sampling of the Brillouin zone alone, and not along a₂ and a₃, where both meshes have the same count. The last column has each value with r²SCAN+rVV10's own gap, and so shows how much it hangs on the functional. Neither covers excitons, local fields or the lattice's motion.

|  | Finer mesh | Coarser mesh | Gap raised by its error bar | ± | With no shift |
| --- | --- | --- | --- | --- | --- |
| Mean electronic permittivity after the shift | 4.434 | 4.453 | 4.413 | 0.028 | 5.015 |
| Least principal permittivity | 4.160 | 4.160 | 4.142 | 0.018 | 4.635 |
| Greatest principal permittivity | 4.770 | 4.817 | 4.745 | 0.053 | 5.467 |
| Mean index at 1064 nm | 2.1762 | 2.1814 | 2.1681 | 0.0097 | – |
| Birefringence at 1064 nm without local fields | 0.1800 | 0.1922 | 0.1764 | 0.0127 | – |
| Energy at which absorption first reaches 1 per µm (eV) | 1.726 | 1.711 | 1.760 | 0.037 | 1.037 |
| Absorption 0.5 eV above the least direct gap (1/µm) | 6.13 | 7.17 | 6.18 | 1.04 | 3.85 |
| Absorption 1 eV above the least direct gap (1/µm) | 17.44 | 15.28 | 17.69 | 2.17 | 12.52 |
| Ideal solar efficiency of a 500 nm film (%) | 24.62 | 24.98 | 24.20 | 0.56 | 22.36 |
| Ideal solar efficiency of a 2 µm film (%) | 25.76 | 26.03 | 25.32 | 0.52 | 23.65 |
| Solar limit of a perfect absorber with the same gap (%) | 31.89 | 31.89 | 31.38 | 0.51 | 26.10 |
| Reflectance at 589 nm (%) | 15.39 | 16.78 | 16.57 | 1.83 | 13.62 |

The error bar of HSE06's gaps is the 0.0333 eV between its two meshes, and covers the mesh alone.

#### Limits

The least gap is 0.13 eV under the least direct one, and absorption between the two, which needs a phonon, is left out.

HSE06's own direct gap is as low as 1.60 eV at its few points, so the single shift's 1.65 eV is too high.

The shift rests on HSE06. Another hybrid can give another gap, which the error bars don't cover.

The exciton's radius is too small for the hydrogen model, so its binding is only a rough size.

Local fields differ between the axes, so they can change the birefringence by far more than its error bar here. A self-consistent response to a field includes them, and this spectrum doesn't.



Further known sources of error: the limited number of empty bands; the mesh of k-points or wave vectors.

## Carrier masses of Rb3Sb5Br28 (S7)

The bands are VASP's, in r²SCAN, with a Hubbard U where the polymorph has one.

The values are those of state S7, which stands for the polymorph.

### The bands

The cell, in Å, is the one relaxed in r²SCAN+rVV10, with 36 atoms. Tensors below are in its Cartesian frame, directions in square brackets are the nearest short multiples of its vectors, within 8°, and k-points are fractions of its reciprocal vectors.

```
    8.9099     0.0127    -0.0214
   -4.0612    12.2883     0.0523
   -4.3138    -3.9923    11.5145
```

The density was found in r²SCAN without spin–orbit coupling, in VASP, with plane waves to 500 eV on a 4×3×3 mesh. rVV10, which serves the forces, is left out.

VASP printed these iterations, with the energy, its change and the residuals:

```
       N       E                     dE             d eps       ncg     rms          rms(c)
DAV:   1    -0.575250703213E+03   -0.57525E+03   -0.77415E+00 10544   0.193E+01    0.371E+01
DAV:   2    -0.575219634395E+03    0.31069E-01   -0.11000E+00 11336   0.862E+00    0.209E+01
DAV:   3    -0.575183001858E+03    0.36633E-01   -0.31981E-01 11336   0.413E+00    0.871E-01
DAV:   4    -0.575185263514E+03   -0.22617E-02   -0.10450E-01 11584   0.191E+00    0.116E+00
DAV:   5    -0.575184105558E+03    0.11580E-02   -0.19412E-02 13032   0.924E-01    0.512E-01
DAV:   6    -0.575184038061E+03    0.67497E-04   -0.64387E-03 13336   0.357E-01    0.118E+00
DAV:   7    -0.575183422239E+03    0.61582E-03   -0.24627E-03 11504   0.267E-01    0.946E-01
DAV:   8    -0.575183452878E+03   -0.30639E-04   -0.57264E-04  7408   0.171E-01    0.331E-01
DAV:   9    -0.575183437549E+03    0.15329E-04   -0.16859E-04  5744   0.174E-01    0.171E-01
DAV:  10    -0.575183459810E+03   -0.22261E-04   -0.31175E-04  5296   0.159E-01    0.818E-02
DAV:  11    -0.575183473458E+03   -0.13648E-04   -0.10255E-04  4592   0.185E-01    0.163E-02
DAV:  12    -0.575183481804E+03   -0.83459E-05   -0.88501E-05  4256   0.138E-01    0.347E-03
DAV:  13    -0.575183490899E+03   -0.90955E-05   -0.77754E-05  4256   0.155E-01    0.159E-02
DAV:  14    -0.575183497567E+03   -0.66682E-05   -0.66303E-05  4256   0.121E-01
   1 F= -.57518350E+03 E0= -.57518350E+03  d E =-.275917E-28
```

Transport needs the bands' slopes within a few kT of each edge, which a uniform mesh smooths over where a valley is narrow. So the levels were found on a 6×4×4 mesh, and its spacing was then halved, up to three times, wherever a band bends sharply near an edge. That gave 121 distinct k-points, 52 of them on the uniform mesh. 28 valence and 3 conduction bands come within 1.2 eV of the edges, and BoltzTraP2 fitted each by a Fourier series that reaches 86 Å in real space. The density, the levels and the fit took 15179 s on 16 CPUs (AMD EPYC).

These are the levels in eV that VASP returned at those k-points, beginning with the nearest to either edge. V1 is the highest valence level and C1 the lowest conduction level.

| k | V3 | V2 | V1 | C1 | C2 | C3 |
| --- | --- | --- | --- | --- | --- | --- |
| (0.5, 0.5, 0) | −0.6067 | −0.4909 | −0.3029 | 0.7863 | 0.8706 | 1.0637 |
| (0, 0, 0) | −0.6079 | −0.5071 | −0.4354 | 0.5138 | 0.9709 | 1.1138 |
| (0.5, 0.25, 0.25) | −0.6212 | −0.4557 | −0.3049 | 0.7890 | 0.8518 | 1.0685 |
| (0.5, 0, 0.5) | −0.6318 | −0.4268 | −0.3051 | 0.7964 | 0.8274 | 1.0736 |
| (0.5, 0.5, 0.25) | −0.6067 | −0.4676 | −0.3075 | 0.7882 | 0.8576 | 1.0632 |
| (0.5, 0.25, 0) | −0.6261 | −0.4766 | −0.3079 | 0.7896 | 0.8545 | 1.0638 |
| (0.5, 0.25, 0.5) | −0.6249 | −0.4377 | −0.3079 | 0.7940 | 0.8353 | 1.0680 |
| (0.5, 0, 0.25) | −0.6365 | −0.4465 | −0.3097 | 0.7988 | 0.8285 | 1.0686 |
| (0.5, 0.5, 0.5) | −0.6081 | −0.4488 | −0.3107 | 0.7905 | 0.8438 | 1.0626 |
| (0.5, 0.25, −0.25) | −0.6315 | −0.4567 | −0.3123 | 0.7950 | 0.8376 | 1.0634 |
| (0.5, 0, 0) | −0.6403 | −0.4658 | −0.3139 | 0.8006 | 0.8304 | 1.0638 |
| (0, 0, 0.125) | −0.6028 | −0.5103 | −0.4393 | 0.5248 | 0.9676 | 1.1152 |
| (0.083, 0, 0) | −0.6129 | −0.4915 | −0.4342 | 0.5320 | 0.9637 | 1.1117 |
| (0.083, 0, −0.125) | −0.6111 | −0.4919 | −0.4331 | 0.5341 | 0.9652 | 1.1115 |
| (0, 0.125, 0) | −0.6072 | −0.5095 | −0.4357 | 0.5359 | 0.9592 | 1.1090 |
| (0.083, −0.125, 0) | −0.6099 | −0.4909 | −0.4361 | 0.5426 | 0.9590 | 1.1076 |
| (0.083, −0.125, −0.125) | −0.6018 | −0.4983 | −0.4354 | 0.5446 | 0.9571 | 1.1106 |
| (0, 0.125, −0.125) | −0.6121 | −0.5055 | −0.4384 | 0.5460 | 0.9600 | 1.1067 |
| (0, 0.125, 0.125) | −0.5966 | −0.5182 | −0.4400 | 0.5463 | 0.9544 | 1.1125 |
| (0.083, 0, 0.125) | −0.6054 | −0.4982 | −0.4413 | 0.5487 | 0.9576 | 1.1139 |
| (0, 0, 0.25) | −0.5929 | −0.5182 | −0.4468 | 0.5505 | 0.9597 | 1.1183 |
| (0.333, 0.5, 0) | −0.6100 | −0.4779 | −0.3415 | 0.7733 | 0.8595 | 1.0642 |
| (0.333, −0.25, −0.25) | −0.6091 | −0.4535 | −0.3421 | 0.7045 | 0.8910 | 1.0820 |
| (0.333, 0, −0.25) | −0.6405 | −0.4344 | −0.3426 | 0.7015 | 0.8934 | 1.0829 |
| (0.083, 0, −0.25) | −0.6028 | −0.4986 | −0.4389 | 0.5535 | 0.9610 | 1.1135 |
| (0.333, −0.25, 0) | −0.6214 | −0.4728 | −0.3431 | 0.7084 | 0.9023 | 1.0772 |
| (0.333, 0.5, −0.25) | −0.6076 | −0.4557 | −0.3445 | 0.7672 | 0.8453 | 1.0697 |
| (0.333, 0.25, −0.25) | −0.6290 | −0.4383 | −0.3449 | 0.7614 | 0.8502 | 1.0707 |
| (0.333, 0.5, 0.25) | −0.6224 | −0.4807 | −0.3472 | 0.7691 | 0.8705 | 1.0696 |
| (0.333, 0.25, 0.5) | −0.6323 | −0.4428 | −0.3473 | 0.7713 | 0.8486 | 1.0793 |
| (0.083, −0.125, 0.125) | −0.6124 | −0.4911 | −0.4423 | 0.5585 | 0.9561 | 1.1070 |
| (0.333, 0.25, 0) | −0.6290 | −0.4612 | −0.3484 | 0.7737 | 0.8512 | 1.0634 |
| (0.333, 0.25, 0.25) | −0.6322 | −0.4675 | −0.3500 | 0.7845 | 0.8481 | 1.0722 |
| (0.333, 0, 0.5) | −0.6390 | −0.4466 | −0.3504 | 0.7117 | 0.8869 | 1.0883 |
| (0.333, 0, 0) | −0.6410 | −0.4587 | −0.3511 | 0.7069 | 0.8962 | 1.0765 |
| (0.333, 0.5, 0.5) | −0.6162 | −0.4574 | −0.3517 | 0.7635 | 0.8562 | 1.0746 |
| (0.083, −0.125, −0.25) | −0.5922 | −0.5096 | −0.4402 | 0.5629 | 0.9519 | 1.1139 |
| (0.083, 0.125, 0) | −0.6132 | −0.4962 | −0.4328 | 0.5630 | 0.9469 | 1.1060 |
| (0.083, 0.125, −0.125) | −0.6201 | −0.4910 | −0.4311 | 0.5646 | 0.9502 | 1.1039 |
| (0.333, −0.25, 0.5) | −0.6082 | −0.4638 | −0.3548 | 0.7089 | 0.8887 | 1.0846 |
| (0.333, −0.25, 0.25) | −0.6201 | −0.4810 | −0.3561 | 0.7126 | 0.9002 | 1.0802 |
| (0.333, 0, 0.25) | −0.6346 | −0.4699 | −0.3592 | 0.7175 | 0.8889 | 1.0819 |
| (0, 0.125, 0.25) | −0.5879 | −0.5263 | −0.4468 | 0.5703 | 0.9482 | 1.1148 |
| (0, 0.125, −0.25) | −0.6072 | −0.5074 | −0.4456 | 0.5704 | 0.9557 | 1.1070 |
| (0.083, 0, 0.25) | −0.5944 | −0.5089 | −0.4479 | 0.5739 | 0.9500 | 1.1166 |
| (0.167, 0, −0.125) | −0.6256 | −0.4582 | −0.4195 | 0.5755 | 0.9487 | 1.1043 |
| (0, 0, 0.375) | −0.5848 | −0.5262 | −0.4522 | 0.5757 | 0.9514 | 1.1211 |
| (0.167, −0.125, −0.125) | −0.6124 | −0.4658 | −0.4196 | 0.5760 | 0.9470 | 1.1041 |
| (0.083, 0, −0.375) | −0.5935 | −0.5084 | −0.4459 | 0.5784 | 0.9533 | 1.1161 |
| (0.083, 0.125, 0.125) | −0.6038 | −0.5045 | −0.4397 | 0.5787 | 0.9422 | 1.1077 |
| (0.167, 0, 0) | −0.6235 | −0.4625 | −0.4246 | 0.5802 | 0.9459 | 1.1042 |
| (0.167, −0.125, 0) | −0.6184 | −0.4644 | −0.4238 | 0.5805 | 0.9467 | 1.1022 |
| (0.083, 0.125, −0.25) | −0.6173 | −0.4914 | −0.4364 | 0.5826 | 0.9501 | 1.1029 |
| (0.083, −0.125, 0.25) | −0.6057 | −0.4987 | −0.4486 | 0.5826 | 0.9497 | 1.1090 |
| (0.167, −0.125, −0.25) | −0.6030 | −0.4762 | −0.4211 | 0.5852 | 0.9443 | 1.1071 |
| (0.167, 0, −0.25) | −0.6187 | −0.4640 | −0.4205 | 0.5854 | 0.9481 | 1.1057 |
| (0, 0, 0.5) | −0.5817 | −0.5295 | −0.4539 | 0.5861 | 0.9478 | 1.1221 |
| (0.083, −0.125, −0.375) | −0.5859 | −0.5180 | −0.4463 | 0.5864 | 0.9459 | 1.1154 |
| (0.083, 0, 0.375) | −0.5874 | −0.5163 | −0.4510 | 0.5927 | 0.9452 | 1.1181 |
| (0.25, −0.125, −0.125) | −0.6243 | −0.4512 | −0.3823 | 0.6312 | 0.9270 | 1.0940 |
| (0, 0.125, 0.375) | −0.5865 | −0.5272 | −0.4518 | 0.5939 | 0.9436 | 1.1148 |
| (0.25, −0.125, −0.25) | −0.6163 | −0.4526 | −0.3831 | 0.6331 | 0.9246 | 1.0970 |
| (0, 0.125, −0.375) | −0.5991 | −0.5138 | −0.4515 | 0.5943 | 0.9486 | 1.1097 |
| (0.25, 0, −0.25) | −0.6356 | −0.4416 | −0.3835 | 0.6394 | 0.9232 | 1.0956 |
| (0.083, 0, 0.5) | −0.5873 | −0.5159 | −0.4503 | 0.5945 | 0.9466 | 1.1179 |
| (0.25, 0, −0.125) | −0.6381 | −0.4431 | −0.3846 | 0.6371 | 0.9240 | 1.0927 |
| (0, 0.25, 0) | −0.6150 | −0.5141 | −0.4356 | 0.5959 | 0.9227 | 1.0988 |
| (0.167, −0.125, 0.125) | −0.6176 | −0.4724 | −0.4302 | 0.5962 | 0.9434 | 1.1026 |
| (0.167, 0, 0.125) | −0.6135 | −0.4747 | −0.4315 | 0.5966 | 0.9411 | 1.1053 |
| (0.25, −0.125, 0) | −0.6286 | −0.4596 | −0.3864 | 0.6372 | 0.9278 | 1.0921 |
| (0.25, 0, −0.375) | −0.6272 | −0.4512 | −0.3877 | 0.6491 | 0.9209 | 1.0979 |
| (0.25, −0.125, −0.375) | −0.6078 | −0.4636 | −0.3890 | 0.6420 | 0.9218 | 1.0993 |
| (0.083, −0.125, 0.375) | −0.5955 | −0.5093 | −0.4514 | 0.6005 | 0.9439 | 1.1121 |
| (0.25, 0, 0) | −0.6341 | −0.4544 | −0.3902 | 0.6435 | 0.9231 | 1.0909 |
| (0.083, −0.125, 0.5) | −0.5875 | −0.5175 | −0.4505 | 0.6019 | 0.9425 | 1.1146 |
| (0.167, 0, −0.375) | −0.6083 | −0.4767 | −0.4265 | 0.6037 | 0.9442 | 1.1074 |
| (0, 0.125, 0.5) | −0.5915 | −0.5216 | −0.4536 | 0.6039 | 0.9434 | 1.1128 |
| (0.167, 0.125, −0.125) | −0.6316 | −0.4577 | −0.4190 | 0.6100 | 0.9294 | 1.0975 |
| (0.167, 0.125, 0) | −0.6240 | −0.4652 | −0.4236 | 0.6148 | 0.9272 | 1.0967 |
| (0.167, 0, 0.25) | −0.6027 | −0.4874 | −0.4362 | 0.6149 | 0.9368 | 1.1069 |
| (0.167, −0.25, 0) | −0.6110 | −0.4710 | −0.4222 | 0.6163 | 0.9281 | 1.0923 |
| (0.167, −0.25, −0.25) | −0.5976 | −0.4858 | −0.4211 | 0.6182 | 0.9222 | 1.1008 |
| (0.167, 0.125, −0.25) | −0.6335 | −0.4582 | −0.4197 | 0.6189 | 0.9307 | 1.0980 |
| (0.167, 0, 0.5) | −0.5998 | −0.4888 | −0.4331 | 0.6196 | 0.9390 | 1.1084 |
| (0, 0.25, 0.25) | −0.6029 | −0.5229 | −0.4454 | 0.6243 | 0.9200 | 1.1000 |
| (0, 0.25, −0.25) | −0.6241 | −0.5010 | −0.4450 | 0.6258 | 0.9288 | 1.0897 |
| (0.167, 0.25, −0.25) | −0.6416 | −0.4593 | −0.4195 | 0.6770 | 0.8900 | 1.0894 |
| (0.167, 0.5, −0.25) | −0.6287 | −0.4747 | −0.4203 | 0.7435 | 0.8298 | 1.0847 |
| (0.167, 0.5, 0) | −0.6269 | −0.4732 | −0.4206 | 0.7501 | 0.8295 | 1.0757 |
| (0.167, 0.25, 0) | −0.6270 | −0.4681 | −0.4220 | 0.6750 | 0.8892 | 1.0852 |
| (0.167, 0.125, −0.375) | −0.6266 | −0.4665 | −0.4248 | 0.6360 | 0.9300 | 1.0980 |
| (0.167, 0.5, 0.25) | −0.6386 | −0.4759 | −0.4273 | 0.7689 | 0.8483 | 1.0661 |
| (0.167, 0.25, 0.5) | −0.6382 | −0.4708 | −0.4284 | 0.7059 | 0.8949 | 1.0846 |
| (0.167, 0.5, 0.5) | −0.6368 | −0.4761 | −0.4285 | 0.7621 | 0.8483 | 1.0760 |
| (0.083, 0.375, −0.125) | −0.6328 | −0.4977 | −0.4314 | 0.7071 | 0.8458 | 1.0875 |
| (0.167, 0.25, 0.25) | −0.6358 | −0.4769 | −0.4315 | 0.7038 | 0.8942 | 1.0799 |
| (0.083, 0.375, 0) | −0.6281 | −0.5008 | −0.4319 | 0.7070 | 0.8455 | 1.0866 |
| (0.167, −0.25, 0.25) | −0.6197 | −0.4801 | −0.4320 | 0.6448 | 0.9290 | 1.0904 |
| (0.083, 0.5, −0.125) | −0.6318 | −0.5023 | −0.4324 | 0.7431 | 0.8117 | 1.0868 |
| (0.167, −0.25, 0.5) | −0.6016 | −0.4936 | −0.4330 | 0.6461 | 0.9232 | 1.0986 |
| (0.083, 0.5, 0) | −0.6300 | −0.5004 | −0.4330 | 0.7454 | 0.8112 | 1.0839 |
| (0, 0.5, 0) | −0.6275 | −0.5171 | −0.4343 | 0.7449 | 0.8027 | 1.0874 |
| (0, 0.375, 0) | −0.6293 | −0.5166 | −0.4348 | 0.6779 | 0.8616 | 1.0904 |
| (0.083, 0.375, −0.25) | −0.6405 | −0.4925 | −0.4363 | 0.7196 | 0.8510 | 1.0839 |
| (0.083, 0.5, −0.25) | −0.6348 | −0.4994 | −0.4373 | 0.7522 | 0.8186 | 1.0841 |
| (0, 0.5, 0.125) | −0.6312 | −0.5137 | −0.4374 | 0.7518 | 0.8058 | 1.0846 |
| (0.083, 0.375, 0.125) | −0.6331 | −0.4993 | −0.4376 | 0.7188 | 0.8505 | 1.0817 |
| (0, 0.375, 0.125) | −0.6295 | −0.5189 | −0.4378 | 0.6842 | 0.8632 | 1.0901 |
| (0, 0.375, −0.125) | −0.6347 | −0.5089 | −0.4378 | 0.6858 | 0.8655 | 1.0859 |
| (0.083, 0.5, 0.125) | −0.6349 | −0.4945 | −0.4389 | 0.7581 | 0.8173 | 1.0769 |
| (0, 0.25, 0.5) | −0.6112 | −0.5080 | −0.4533 | 0.6539 | 0.9251 | 1.0911 |
| (0.083, 0.375, −0.375) | −0.6423 | −0.4885 | −0.4432 | 0.7367 | 0.8586 | 1.0778 |
| (0.083, 0.5, −0.375) | −0.6367 | −0.4934 | −0.4442 | 0.7667 | 0.8290 | 1.0771 |
| (0, 0.375, 0.25) | −0.6275 | −0.5139 | −0.4445 | 0.7006 | 0.8696 | 1.0850 |
| (0, 0.5, 0.25) | −0.6371 | −0.5054 | −0.4446 | 0.7681 | 0.8141 | 1.0774 |
| (0, 0.375, −0.25) | −0.6396 | −0.5005 | −0.4449 | 0.7034 | 0.8731 | 1.0787 |
| (0.083, 0.375, 0.25) | −0.6392 | −0.4941 | −0.4449 | 0.7356 | 0.8581 | 1.0753 |
| (0.083, 0.5, 0.25) | −0.6408 | −0.4881 | −0.4463 | 0.7729 | 0.8276 | 1.0695 |
| (0, 0.375, 0.375) | −0.6284 | −0.5049 | −0.4510 | 0.7176 | 0.8775 | 1.0776 |
| (0, 0.5, 0.375) | −0.6403 | −0.4971 | −0.4515 | 0.7831 | 0.8244 | 1.0696 |
| (0, 0.5, 0.5) | −0.6417 | −0.4936 | −0.4543 | 0.7887 | 0.8295 | 1.0661 |

BoltzTraP2 returned −0.3030 eV for the valence band's top and 0.5138 eV for the conduction band's bottom. Their difference is a gap of 0.817 eV, against 0.848 eV in the run that relaxed the cell, which had rVV10 and other settings. A semilocal gap is too narrow, and a hybrid functional widens it by mixing in exact exchange. In separate runs in our DFT code, the dielectric-dependent hybrid of r²SCAN made this state's gap 1.394 eV wider than r²SCAN did, so for transport the two sides were moved that much further apart. That matters only for carriers that heat excites across it, and leaves the masses as they are.

A series can swing between its points, so 40 further k-points beside the edges were calculated and kept out of the fit:

| k | V1 calculated | V1 fitted | C1 calculated | C1 fitted |
| --- | --- | --- | --- | --- |
| (−0.005, 0.011, 0.018) | −0.4355 | −0.4355 | 0.5142 | 0.5141 |
| (0.026, −0.028, 0.013) | −0.4357 | −0.4357 | 0.5164 | 0.5164 |
| (0.016, 0.071, −0.048) | −0.4352 | −0.4351 | 0.5239 | 0.5239 |
| (0.068, −0.057, −0.088) | −0.4348 | −0.4349 | 0.5270 | 0.5270 |
| (−0.005, 0.011, 0.268) | −0.4476 | −0.4476 | 0.5540 | 0.5540 |
| (0.026, −0.028, 0.263) | −0.4485 | −0.4486 | 0.5585 | 0.5584 |
| (0.016, 0.071, 0.202) | −0.4449 | −0.4449 | 0.5504 | 0.5502 |
| (0.068, −0.057, 0.162) | −0.4440 | −0.4442 | 0.5496 | 0.5496 |
| (−0.005, 0.011, −0.482) | −0.4539 | −0.4539 | 0.5861 | 0.5861 |
| (0.026, −0.028, −0.487) | −0.4536 | −0.4535 | 0.5867 | 0.5868 |
| (0.016, 0.071, 0.452) | −0.4535 | −0.4535 | 0.5924 | 0.5924 |
| (0.068, −0.057, 0.412) | −0.4524 | −0.4524 | 0.5914 | 0.5915 |
| (0.162, 0.011, 0.018) | −0.4267 | −0.4268 | 0.5803 | 0.5803 |
| (0.193, −0.028, 0.013) | −0.4165 | −0.4165 | 0.5970 | 0.5972 |
| (0.183, 0.071, −0.048) | −0.4175 | −0.4172 | 0.6041 | 0.6043 |
| (0.235, −0.057, −0.088) | −0.3922 | −0.3920 | 0.6200 | 0.6202 |
| (0.162, 0.011, −0.232) | −0.4214 | −0.4214 | 0.5823 | 0.5822 |
| (0.193, −0.028, −0.237) | −0.4105 | −0.4105 | 0.5959 | 0.5959 |
| (0.183, 0.071, −0.298) | −0.4160 | −0.4159 | 0.6157 | 0.6159 |
| (0.235, −0.057, −0.338) | −0.3943 | −0.3942 | 0.6297 | 0.6300 |
| (0.495, 0.011, −0.482) | −0.3051 | −0.3052 | 0.7963 | 0.7963 |
| (−0.474, −0.028, −0.487) | −0.3063 | −0.3063 | 0.7932 | 0.7947 |
| (−0.484, 0.071, 0.452) | −0.3055 | −0.3054 | 0.7906 | 0.7923 |
| (−0.432, −0.057, 0.412) | −0.3118 | −0.3119 | 0.7748 | 0.7819 |
| (0.495, 0.261, 0.018) | −0.3073 | −0.3072 | 0.7908 | 0.7905 |
| (−0.474, 0.222, 0.013) | −0.3090 | −0.3090 | 0.7792 | 0.7811 |
| (−0.484, 0.321, −0.048) | −0.3070 | −0.3070 | 0.7829 | 0.7839 |
| (−0.432, 0.193, −0.088) | −0.3190 | −0.3188 | 0.7600 | 0.7638 |
| (0.495, 0.261, 0.268) | −0.3051 | −0.3051 | 0.7905 | 0.7901 |
| (−0.474, 0.222, 0.263) | −0.3053 | −0.3053 | 0.7798 | 0.7807 |
| (−0.484, 0.321, 0.202) | −0.3044 | −0.3043 | 0.7835 | 0.7831 |
| (−0.432, 0.193, 0.162) | −0.3107 | −0.3101 | 0.7587 | 0.7606 |
| (0.495, 0.261, −0.482) | −0.3084 | −0.3084 | 0.7957 | 0.7951 |
| (−0.474, 0.222, −0.487) | −0.3097 | −0.3097 | 0.7844 | 0.7865 |
| (−0.484, 0.321, 0.452) | −0.3089 | −0.3088 | 0.7872 | 0.7883 |
| (−0.432, 0.193, 0.412) | −0.3132 | −0.3130 | 0.7615 | 0.7647 |
| (0.495, −0.489, 0.018) | −0.3030 | −0.3030 | 0.7862 | 0.7862 |
| (−0.474, 0.472, 0.013) | −0.3039 | −0.3038 | 0.7847 | 0.7847 |
| (−0.484, −0.429, −0.048) | −0.3037 | −0.3035 | 0.7881 | 0.7881 |
| (−0.432, 0.443, −0.088) | −0.3113 | −0.3111 | 0.7757 | 0.7764 |

Over all the bands, weighted by how near each level is to its edge, the root mean square miss is 0.6 meV. The series doesn't overshoot the calculated edges.

### Valleys and band edges

A valley is a minimum of a band's distance from the gap. Minima with a barrier of under 15 meV between them count as one valley, which is placed at a point of symmetry if it holds one, and its depth is that of its lowest point. These lie within 0.3 eV of their edge. Copies are those that symmetry makes, less any that are joined in that way, and more copies or bands hold more carriers at the same energy.

| Carriers | k | Depth (eV) | Copies | Bands |
| --- | --- | --- | --- | --- |
| holes | (0.5, 0.5, 0) | 0.000 | 1 | 1 |
| holes | (0.5, 0, 0.5) | 0.124 | 1 | 1 |
| holes | (0, 0, 0.5) | 0.279 | 1 | 1 |
| electrons | (0, 0, 0) | 0.000 | 1 | 1 |
| electrons | (0, 0.5, 0) | 0.289 | 1 | 1 |

The highest valence band is 0.15 eV wide among the calculated points, and the lowest conduction band 0.29 eV.

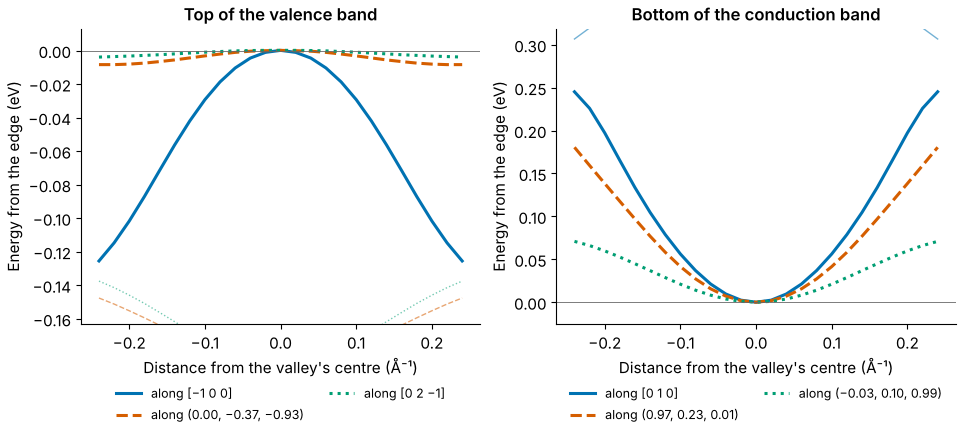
The interpolated bands of Rb3Sb5Br28 (S7) near each edge, in r²SCAN, along the three principal axes of that side's conductivity. Thick lines are the band at the edge, and thin ones any of the next three that come into view. The two panels have their own scales.

The band at the holes' edge, in eV from that edge, through k = (0.5, 0.5, 0):

| Distance (Å⁻¹) | Along [−1 0 0] | Along (0.00, −0.37, −0.93) | Along [0 2 −1] |
| --- | --- | --- | --- |
| −0.24 | −0.1255 | −0.0084 | −0.0039 |
| −0.22 | −0.1147 | −0.0084 | −0.0036 |
| −0.20 | −0.1017 | −0.0081 | −0.0033 |
| −0.18 | −0.0871 | −0.0075 | −0.0029 |
| −0.16 | −0.0716 | −0.0066 | −0.0025 |
| −0.14 | −0.0563 | −0.0056 | −0.0020 |
| −0.12 | −0.0420 | −0.0044 | −0.0015 |
| −0.10 | −0.0293 | −0.0032 | −0.0010 |
| −0.08 | −0.0187 | −0.0021 | −0.0006 |
| −0.06 | −0.0104 | −0.0011 | −0.0002 |
| −0.04 | −0.0045 | −0.0004 | 0.0000 |
| −0.02 | −0.0011 | −0.0001 | 0.0001 |
| 0.00 | 0.0001 | 0.0001 | 0.0001 |
| 0.02 | −0.0011 | −0.0001 | 0.0001 |
| 0.04 | −0.0045 | −0.0004 | 0.0000 |
| 0.06 | −0.0104 | −0.0011 | −0.0002 |
| 0.08 | −0.0187 | −0.0021 | −0.0006 |
| 0.10 | −0.0293 | −0.0032 | −0.0010 |
| 0.12 | −0.0420 | −0.0044 | −0.0015 |
| 0.14 | −0.0563 | −0.0056 | −0.0020 |
| 0.16 | −0.0716 | −0.0066 | −0.0025 |
| 0.18 | −0.0871 | −0.0075 | −0.0029 |
| 0.20 | −0.1017 | −0.0081 | −0.0033 |
| 0.22 | −0.1147 | −0.0084 | −0.0036 |
| 0.24 | −0.1255 | −0.0084 | −0.0039 |

Its rise is its mean move away from the gap at ±0.04 Å⁻¹, and a parabola has m/mₑ = 3.81 eV Å² × k² over that rise. These masses are the fitted series' at this one point, and the next section's average over all the warm carriers. A rise that is smaller than the fit's miss of 0.6 meV gives only a rough one.

| Along | Rise (meV) | Mass (mₑ) |
| --- | --- | --- |
| [−1 0 0] | 4.60 | 1.3 |
| (0.00, −0.37, −0.93) | 0.50 | 12 |
| [0 2 −1] | 0.10 | flat |

The band at the electrons' edge, in eV from that edge, through k = (0, 0, 0):

| Distance (Å⁻¹) | Along [0 1 0] | Along (0.97, 0.23, 0.01) | Along (−0.03, 0.10, 0.99) |
| --- | --- | --- | --- |
| −0.24 | 0.2452 | 0.1805 | 0.0709 |
| −0.22 | 0.2259 | 0.1593 | 0.0660 |
| −0.20 | 0.1973 | 0.1383 | 0.0598 |
| −0.18 | 0.1651 | 0.1175 | 0.0526 |
| −0.16 | 0.1335 | 0.0969 | 0.0448 |
| −0.14 | 0.1046 | 0.0769 | 0.0368 |
| −0.12 | 0.0788 | 0.0582 | 0.0287 |
| −0.10 | 0.0562 | 0.0415 | 0.0210 |
| −0.08 | 0.0369 | 0.0272 | 0.0140 |
| −0.06 | 0.0212 | 0.0156 | 0.0082 |
| −0.04 | 0.0096 | 0.0071 | 0.0037 |
| −0.02 | 0.0024 | 0.0018 | 0.0010 |
| 0.00 | 0.0000 | 0.0000 | 0.0000 |
| 0.02 | 0.0024 | 0.0018 | 0.0010 |
| 0.04 | 0.0096 | 0.0071 | 0.0037 |
| 0.06 | 0.0212 | 0.0156 | 0.0082 |
| 0.08 | 0.0369 | 0.0272 | 0.0140 |
| 0.10 | 0.0562 | 0.0415 | 0.0210 |
| 0.12 | 0.0788 | 0.0582 | 0.0287 |
| 0.14 | 0.1046 | 0.0769 | 0.0368 |
| 0.16 | 0.1335 | 0.0969 | 0.0448 |
| 0.18 | 0.1651 | 0.1175 | 0.0526 |
| 0.20 | 0.1973 | 0.1383 | 0.0598 |
| 0.22 | 0.2259 | 0.1593 | 0.0660 |
| 0.24 | 0.2452 | 0.1805 | 0.0709 |

Its rises and masses are found in the same way.

| Along | Rise (meV) | Mass (mₑ) |
| --- | --- | --- |
| [0 1 0] | 9.60 | 0.63 |
| (0.97, 0.23, 0.01) | 7.10 | 0.86 |
| (−0.03, 0.10, 0.99) | 3.70 | 1.6 |

### Effective masses

The mass that counts for conduction averages over every valley and band that the carriers occupy. With one time τ between collisions, σ = ne²τ/m, so the calculated σ/τ and n give the tensor 1/m without any knowledge of τ.

For holes at 300 K, BoltzTraP2 returned these densities and conductivities, with σ/τ in 10¹⁶ S/(m s):

| Fermi level into the band (eV) | Holes per cm³ | xx | xy | xz | yy | yz | zz |
| --- | --- | --- | --- | --- | --- | --- | --- |
| −0.260 | 1.36×10¹⁶ | 0.0262 | 0.0000 | −0.0001 | 0.0002 | 0.0001 | 0.0004 |
| −0.240 | 2.95×10¹⁶ | 0.0568 | 0.0000 | −0.0002 | 0.0004 | 0.0002 | 0.0008 |
| −0.220 | 6.39×10¹⁶ | 0.1232 | 0.0001 | −0.0003 | 0.0009 | 0.0004 | 0.0018 |
| −0.200 | 1.39×10¹⁷ | 0.2670 | 0.0001 | −0.0007 | 0.0019 | 0.0009 | 0.0038 |
| −0.180 | 3.00×10¹⁷ | 0.5785 | 0.0003 | −0.0016 | 0.0041 | 0.0019 | 0.0083 |
| −0.160 | 6.50×10¹⁷ | 1.2531 | 0.0007 | −0.0035 | 0.0089 | 0.0042 | 0.0179 |
| −0.140 | 1.41×10¹⁸ | 2.7121 | 0.0014 | −0.0076 | 0.0192 | 0.0091 | 0.0387 |
| −0.120 | 3.04×10¹⁸ | 5.8594 | 0.0031 | −0.0164 | 0.0413 | 0.0195 | 0.0834 |
| −0.100 | 6.55×10¹⁸ | 12.6109 | 0.0068 | −0.0351 | 0.0887 | 0.0417 | 0.1792 |
| −0.080 | 1.40×10¹⁹ | 26.9222 | 0.0148 | −0.0747 | 0.1882 | 0.0871 | 0.3807 |
| −0.060 | 2.95×10¹⁹ | 56.5123 | 0.0321 | −0.1553 | 0.3902 | 0.1748 | 0.7915 |
| −0.040 | 6.04×10¹⁹ | 114.7030 | 0.0693 | −0.3095 | 0.7732 | 0.3229 | 1.5776 |

Between those rows, the 1.0×10¹⁷ holes per cm³ of a net doping of 10¹⁷ have this σ/τ, in the same unit:

```
    0.192685     0.000102    -0.000539
    0.000102     0.001363     0.000648
   -0.000539     0.000648     0.002749
```

Dividing by ne²/mₑ = 0.2818, also in that unit, gives 1/m in 1/mₑ:

```
    0.68378     0.00036    -0.00191
    0.00036     0.00484     0.00230
   -0.00191     0.00230     0.00976
```

Its principal masses are 1.5 along [1 0 0], over 30 along (0.00, 0.37, 0.93) and over 30 along [0 2 −1]. The conductivity mass of grains side by side is their harmonic mean, 4.30 mₑ. The Fermi level lies 0.208 eV from the edge, inside the gap, where one parabolic band of free electrons would hold 7.91×10¹⁵ per cm³. The density-of-states mass is therefore (1.00×10¹⁷/7.91×10¹⁵)^(2/3) = 5.43 mₑ.

With four different tenths of the k-points left out of the fit, though never the two at the edges, the conductivity mass is 4.296, 4.270, 4.292 and 4.291. Its largest change, 0.025 mₑ, is taken as the error from the sampling.

For electrons at 300 K, BoltzTraP2 returned these densities and conductivities, with σ/τ in 10¹⁶ S/(m s):

| Fermi level into the band (eV) | Electrons per cm³ | xx | xy | xz | yy | yz | zz |
| --- | --- | --- | --- | --- | --- | --- | --- |
| −0.201 | 1.35×10¹⁶ | 0.0342 | −0.0033 | 0.0010 | 0.0472 | −0.0037 | 0.0110 |
| −0.181 | 2.93×10¹⁶ | 0.0740 | −0.0071 | 0.0022 | 0.1024 | −0.0080 | 0.0238 |
| −0.161 | 6.36×10¹⁶ | 0.1604 | −0.0154 | 0.0048 | 0.2218 | −0.0173 | 0.0516 |
| −0.141 | 1.38×10¹⁷ | 0.3474 | −0.0334 | 0.0103 | 0.4805 | −0.0375 | 0.1118 |
| −0.121 | 2.98×10¹⁷ | 0.7518 | −0.0723 | 0.0223 | 1.0397 | −0.0812 | 0.2417 |
| −0.101 | 6.44×10¹⁷ | 1.6235 | −0.1562 | 0.0481 | 2.2456 | −0.1751 | 0.5213 |
| −0.081 | 1.39×10¹⁸ | 3.4907 | −0.3360 | 0.1032 | 4.8300 | −0.3752 | 1.1173 |
| −0.061 | 2.96×10¹⁸ | 7.4383 | −0.7171 | 0.2188 | 10.2991 | −0.7944 | 2.3648 |
| −0.041 | 6.23×10¹⁸ | 15.5673 | −1.5057 | 0.4533 | 21.5843 | −1.6403 | 4.8806 |
| −0.021 | 1.27×10¹⁹ | 31.5089 | −3.0667 | 0.8987 | 43.8068 | −3.2325 | 9.6078 |
| −0.001 | 2.48×10¹⁹ | 60.3835 | −5.9432 | 1.6568 | 84.3703 | −5.8960 | 17.4833 |
| +0.019 | 4.54×10¹⁹ | 107.3490 | −10.7534 | 2.7534 | 151.2360 | −9.6420 | 28.4603 |
| +0.039 | 7.70×10¹⁹ | 175.2010 | −17.9780 | 4.0371 | 249.8700 | −13.8465 | 40.5619 |

Between those rows, the 1.0×10¹⁷ electrons per cm³ of a net doping of 10¹⁷ have this σ/τ, in the same unit:

```
    0.2523    -0.0243     0.0075
   -0.0243     0.3489    -0.0273
    0.0075    -0.0273     0.0812
```

Dividing by ne²/mₑ = 0.2818, also in that unit, gives 1/m in 1/mₑ:

```
    0.895    -0.086     0.027
   -0.086     1.238    -0.097
    0.027    -0.097     0.288
```

Its principal masses are 0.79 along [0 1 0], 1.1 along (0.97, 0.23, 0.01) and 3.6 along (−0.03, 0.10, 0.99). The conductivity mass of grains side by side is their harmonic mean, 1.24 mₑ. The Fermi level lies 0.149 eV from the edge, inside the gap, where one parabolic band of free electrons would hold 7.85×10¹⁶ per cm³. The density-of-states mass is therefore (1.00×10¹⁷/7.85×10¹⁶)^(2/3) = 1.17 mₑ.

With four different tenths of the k-points left out of the fit, though never the two at the edges, the conductivity mass is 1.226, 1.239, 1.243 and 1.233. Its largest change, 0.012 mₑ, is taken as the error from the sampling. BoltzTraP2's four fits and sums, for both carriers, took 10 s on 4 CPUs (AMD EPYC).

Hotter carriers reach further from the edge, where a band is no longer a parabola and other valleys begin:

| Carriers | T (K) | Lightest | Middle | Heaviest | Conductivity mass | Density-of-states mass |
| --- | --- | --- | --- | --- | --- | --- |
| holes | 300 | 1.46 | over 30 | over 30 | 4.30 | 5.43 |
| holes | 600 | 2.25 | over 30 | over 30 | 6.54 | 4.13 |
| holes | 900 | 3.57 | over 30 | over 30 | 10.1 | 3.71 |
| electrons | 300 | 0.788 | 1.14 | 3.60 | 1.24 | 1.17 |
| electrons | 600 | 1.04 | 1.57 | 8.25 | 1.74 | 1.34 |
| electrons | 900 | 1.46 | 2.20 | 15.5 | 2.49 | 1.45 |

### The undoped crystal

A band holds carriers as N = 2(m kT/2πħ²)^(3/2) levels at its edge would, with m the density-of-states mass above. Heat then excites nᵢ = √(N_c N_v) exp(−E_g/2kT) of each kind. The gap is 0.817 + 1.394 = 2.211 eV, with the correction from the dielectric-dependent hybrid of r²SCAN, and is kept at its value for atoms at rest. Hybrids differ in how much exact exchange they mix in, and so in the gap. In the calculation of this polymorph's optics, HSE06 widens it by 1.520 − 0.809 = 0.711 eV. That would multiply nᵢ at 300 K by exp((1.394 − 0.711) eV/2kT), which is about 5.5×10⁵, and shows how uncertain nᵢ is.

| T (K) | N_c (per cm³) | N_v (per cm³) | E_g/2kT | nᵢ (per cm³) | Fermi level above the valence top (eV) |
| --- | --- | --- | --- | --- | --- |
| 300 | 3.20×10¹⁹ | 3.17×10²⁰ | 42.76 | 27.1 | 1.135 |
| 600 | 1.10×10²⁰ | 5.95×10²⁰ | 21.38 | 1.33×10¹¹ | 1.149 |
| 900 | 2.27×10²⁰ | 9.32×10²⁰ | 14.25 | 2.97×10¹⁴ | 1.160 |

### The Hall effect

With one kind of carrier alone, a Hall measurement gives n/r in place of the carriers' density n. With one time between collisions, the factor r is 1 for a single parabolic band, and departs from it where bands are warped or where light and heavy carriers conduct together. The sums were taken on a mesh of 63×45×45. For each carrier, S is the sum of v²(−∂f/∂E) along an axis, in 1/mₑ, and A is that of the slopes times the band's curvature in the plane of two axes, in 1/mₑ². For a field along axis 3, r₃ = A₁₂/(S₁S₂), and likewise for the others. None is given where the carriers would have to move along an axis with a mass over 3, since they would hop. A time that changes with energy would raise r. The fit and these sums took 7 s on 16 CPUs (AMD EPYC).

For electrons, axes 1, 2 and 3 lie along [0 1 0], (0.97, 0.23, 0.01) and (−0.03, 0.10, 0.99).

| T (K) | Per cm³ | S₁ | S₂ | S₃ | A₂₃ | A₁₃ | A₁₂ | r₃ |
| --- | --- | --- | --- | --- | --- | --- | --- | --- |
| 300 | 10¹⁷ | 1.269 | 0.8749 | 0.2779 | 0.2762 | 0.3783 | 1.137 | 1.02 |
| 300 | 10¹⁹ | 1.254 | 0.8617 | 0.2629 | 0.2592 | 0.3546 | 1.107 | 1.02 |
| 300 | 10²⁰ | 1.151 | 0.7675 | 0.1633 | 0.1528 | 0.2038 | 0.9057 | 1.03 |
| 600 | 10¹⁷ | 0.9578 | 0.6381 | 0.1234 | 0.1149 | 0.1498 | 0.7077 | 1.16 |
| 600 | 10¹⁹ | 0.9498 | 0.6320 | 0.1194 | 0.1108 | 0.1440 | 0.6966 | 1.16 |
| 600 | 10²⁰ | 0.8804 | 0.5808 | 0.09018 | 0.08078 | 0.1014 | 0.6073 | 1.19 |
| 900 | 10¹⁷ | 0.6832 | 0.4543 | 0.06709 | 0.05889 | 0.07256 | 0.4480 | 1.44 |
| 900 | 10¹⁹ | 0.6777 | 0.4506 | 0.06568 | 0.05747 | 0.07058 | 0.4424 | 1.45 |
| 900 | 10²⁰ | 0.6294 | 0.4180 | 0.05453 | 0.04630 | 0.05503 | 0.3944 | 1.50 |

### Limits

A mass's error bar is its largest change when a tenth of the k-points is left out of the fit. That covers the sampling alone, and not the functional or the model. Along (−0.03, 0.10, 0.99) the electrons' mass is over 3, so their motion that way would be by hopping, and band transport's values along it aren't to be believed. Spin–orbit coupling is left out of S7, though heavy elements make up much of a band edge in the run that relaxed the cell, so that side's mass is uncertain. No Boltzmann mobility is given for holes. The holes' conductivity mass is over 3 electron masses, so they would go only about an atomic spacing between collisions, and band transport doesn't describe them. No Boltzmann mobility is given for electrons. It would need the static permittivity and the elastic constants of this cell from DFT. Whether the crystal can be doped is a question for its defects.

## Thermoelectric transport in Rb3Sb5Br28 (S7)

The bands are VASP's, in r²SCAN, with a Hubbard U where the polymorph has one.

The values are those of state S7, which stands for the polymorph. The bands, and any rates of scattering, are those of the calculation of the carriers.

### From the bands alone

The Seebeck coefficient S is the mean entropy that a carrier takes with it, over its charge. It depends on how the time between collisions changes with energy, and not on its size, so with few carriers, all of one kind, the bands nearly settle it. Rigid bands are filled to each doping. Two simple models show how much it hangs on the scattering: one time for all carriers, and a rate in proportion to the density of states, as sound waves give. σ/τ is the conductivity for each second of that one time. A mean S is tr(σS)/tr σ, in which each direction counts by its conductivity, so off-diagonal terms can put it outside the three entries shown. The second model's rate can turn the sign of S, which is that model's doing and no prediction. Where heat excites about as many carriers as the doping gives, electrons and holes cancel in S, which then hangs on the gap and on the ratio of their times.

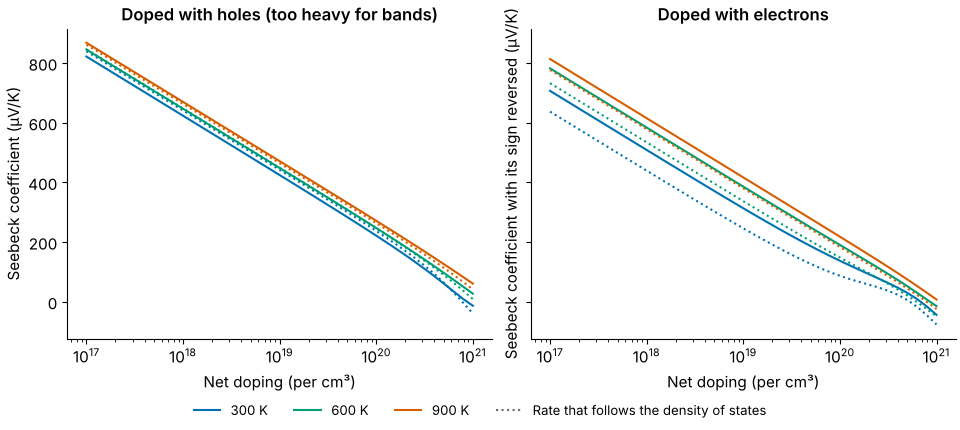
The Seebeck coefficient of Rb3Sb5Br28 (S7) from its bands alone, for grains side by side. Solid lines give every carrier the same time between collisions, and dotted ones a rate of scattering in proportion to the density of states. Where the carriers are too heavy for bands, the values are only formal.

With holes, which are too heavy for band transport, so that these are formal values, BoltzTraP2's sums give the following, with S in μV/K:

| T (K) | Net doping per cm³ | Fermi level into the band (eV) | S xx | S yy | S zz | Mean S | Mean S in the second model | σ/τ (S/(m s)) |
| --- | --- | --- | --- | --- | --- | --- | --- | --- |
| 300 | 10¹⁷ | −0.208 | +822 | +840 | +846 | +822 | +840 | 6.56×10¹⁴ |
| 300 | 3×10¹⁷ | −0.180 | +728 | +745 | +751 | +728 | +745 | 1.97×10¹⁵ |
| 300 | 10¹⁸ | −0.149 | +624 | +641 | +647 | +624 | +641 | 6.56×10¹⁵ |
| 300 | 3×10¹⁸ | −0.120 | +529 | +547 | +553 | +529 | +547 | 1.97×10¹⁶ |
| 300 | 10¹⁹ | −0.089 | +425 | +443 | +449 | +425 | +442 | 6.54×10¹⁶ |
| 300 | 3×10¹⁹ | −0.060 | +329 | +350 | +355 | +329 | +346 | 1.95×10¹⁷ |
| 300 | 10²⁰ | −0.025 | +221 | +251 | +255 | +222 | +238 | 6.39×10¹⁷ |
| 300 | 3×10²⁰ | +0.015 | +115 | +182 | +178 | +116 | +127 | 1.78×10¹⁸ |
| 300 | 10²¹ | +0.095 | −24 | +164 | +141 | −13 | −39 | 3.07×10¹⁸ |
| 600 | 10¹⁷ | −0.449 | +842 | +966 | +927 | +846 | +846 | 4.31×10¹⁴ |
| 600 | 3×10¹⁷ | −0.393 | +748 | +872 | +833 | +751 | +752 | 1.29×10¹⁵ |
| 600 | 10¹⁸ | −0.330 | +644 | +768 | +729 | +647 | +648 | 4.31×10¹⁵ |
| 600 | 3×10¹⁸ | −0.273 | +549 | +673 | +634 | +552 | +553 | 1.29×10¹⁶ |
| 600 | 10¹⁹ | −0.211 | +445 | +570 | +531 | +449 | +449 | 4.29×10¹⁶ |
| 600 | 3×10¹⁹ | −0.153 | +350 | +476 | +436 | +353 | +354 | 1.28×10¹⁷ |
| 600 | 10²⁰ | −0.088 | +243 | +375 | +334 | +247 | +247 | 4.11×10¹⁷ |
| 600 | 3×10²⁰ | −0.021 | +142 | +287 | +241 | +146 | +143 | 1.10×10¹⁸ |
| 600 | 10²¹ | +0.075 | +16 | +187 | +130 | +27 | +9 | 2.22×10¹⁸ |
| 900 | 10¹⁷ | −0.709 | +862 | +1015 | +954 | +868 | +862 | 2.78×10¹⁴ |
| 900 | 3×10¹⁷ | −0.624 | +767 | +923 | +859 | +774 | +767 | 8.35×10¹⁴ |
| 900 | 10¹⁸ | −0.530 | +664 | +819 | +756 | +670 | +663 | 2.78×10¹⁵ |
| 900 | 3×10¹⁸ | −0.445 | +569 | +725 | +661 | +575 | +569 | 8.34×10¹⁵ |
| 900 | 10¹⁹ | −0.351 | +465 | +621 | +557 | +472 | +465 | 2.77×10¹⁶ |
| 900 | 3×10¹⁹ | −0.265 | +370 | +526 | +462 | +376 | +369 | 8.23×10¹⁶ |
| 900 | 10²⁰ | −0.169 | +264 | +423 | +358 | +271 | +264 | 2.65×10¹⁷ |
| 900 | 3×10²⁰ | −0.076 | +165 | +329 | +263 | +173 | +163 | 7.16×10¹⁷ |
| 900 | 10²¹ | +0.046 | +47 | +226 | +154 | +61 | +41 | 1.60×10¹⁸ |

With four different tenths of the k-points left out of the fit, the mean S at 300 K and 10¹⁹ holes per cm³ is +424.7, +424.4, +424.4 and +424.5.

With electrons, BoltzTraP2's sums give the following, with S in μV/K:

| T (K) | Net doping per cm³ | Fermi level into the band (eV) | S xx | S yy | S zz | Mean S | Mean S in the second model | σ/τ (S/(m s)) |
| --- | --- | --- | --- | --- | --- | --- | --- | --- |
| 300 | 10¹⁷ | −0.149 | −710 | −719 | −653 | −707 | −638 | 2.27×10¹⁵ |
| 300 | 3×10¹⁷ | −0.121 | −616 | −624 | −558 | −612 | −543 | 6.82×10¹⁵ |
| 300 | 10¹⁸ | −0.089 | −512 | −521 | −455 | −509 | −440 | 2.27×10¹⁶ |
| 300 | 3×10¹⁸ | −0.060 | −418 | −427 | −360 | −415 | −346 | 6.79×10¹⁶ |
| 300 | 10¹⁹ | −0.028 | −317 | −325 | −257 | −314 | −246 | 2.23×10¹⁷ |
| 300 | 3×10¹⁹ | +0.005 | −228 | −237 | −164 | −225 | −162 | 6.48×10¹⁷ |
| 300 | 10²⁰ | +0.050 | −140 | −148 | −64 | −138 | −87 | 1.95×10¹⁸ |
| 300 | 3×10²⁰ | +0.112 | −67 | −72 | +16 | −66 | −40 | 4.79×10¹⁸ |
| 300 | 10²¹ | +0.232 | +31 | +54 | +39 | +44 | +76 | 6.15×10¹⁸ |
| 600 | 10¹⁷ | −0.362 | −786 | −790 | −718 | −782 | −733 | 1.61×10¹⁵ |
| 600 | 3×10¹⁷ | −0.305 | −691 | −695 | −623 | −688 | −638 | 4.84×10¹⁵ |
| 600 | 10¹⁸ | −0.243 | −587 | −592 | −519 | −584 | −535 | 1.61×10¹⁶ |
| 600 | 3×10¹⁸ | −0.186 | −493 | −497 | −425 | −490 | −440 | 4.83×10¹⁶ |
| 600 | 10¹⁹ | −0.123 | −389 | −394 | −321 | −386 | −337 | 1.60×10¹⁷ |
| 600 | 3×10¹⁹ | −0.063 | −295 | −299 | −226 | −292 | −245 | 4.69×10¹⁷ |
| 600 | 10²⁰ | +0.008 | −194 | −197 | −122 | −191 | −148 | 1.46×10¹⁸ |
| 600 | 3×10²⁰ | +0.089 | −101 | −101 | −30 | −98 | −64 | 3.59×10¹⁸ |
| 600 | 10²¹ | +0.219 | +13 | +14 | +45 | +15 | +49 | 5.38×10¹⁸ |
| 900 | 10¹⁷ | −0.599 | −816 | −818 | −759 | −814 | −777 | 1.13×10¹⁵ |
| 900 | 3×10¹⁷ | −0.514 | −721 | −724 | −665 | −719 | −682 | 3.39×10¹⁵ |
| 900 | 10¹⁸ | −0.421 | −618 | −620 | −561 | −615 | −579 | 1.13×10¹⁶ |
| 900 | 3×10¹⁸ | −0.335 | −523 | −525 | −466 | −521 | −484 | 3.39×10¹⁶ |
| 900 | 10¹⁹ | −0.241 | −419 | −421 | −362 | −417 | −381 | 1.12×10¹⁷ |
| 900 | 3×10¹⁹ | −0.154 | −325 | −327 | −268 | −322 | −286 | 3.30×10¹⁷ |
| 900 | 10²⁰ | −0.054 | −220 | −222 | −163 | −218 | −184 | 1.03×10¹⁸ |
| 900 | 3×10²⁰ | +0.050 | −123 | −124 | −68 | −121 | −90 | 2.60×10¹⁸ |
| 900 | 10²¹ | +0.201 | −6 | −10 | +29 | −8 | +24 | 4.47×10¹⁸ |

With four different tenths of the k-points left out of the fit, the mean S at 300 K and 10¹⁹ electrons per cm³ is −313.0, −313.9, −314.1 and −313.2.

### Limits

The error bar on a Seebeck coefficient from the bands alone is its largest change when a tenth of the k-points is left out of the fit. That covers the sampling alone, and not the functional or the model. Along (−0.03, 0.10, 0.99) the electrons' mass is over 3, so their motion that way would be by hopping, and band transport's values along it aren't to be believed. Spin–orbit coupling is left out of S7, though heavy elements make up much of a band edge in the run that relaxed the cell, so that side's mass is uncertain. No power factor is given for holes. The holes' conductivity mass is over 3 electron masses, so they would go only about an atomic spacing between collisions, and band transport doesn't describe them. No power factor is given for electrons. It would need the static permittivity and the elastic constants of this cell from DFT. The holes are so heavy that they may hop, and the Seebeck coefficient of a band then doesn't apply. The bands are taken as rigid, and as they are at 0 K. Whether the crystal can be doped so far, or survives these temperatures, isn't decided here.
